# Simulated properties of CeCr2AgO8, polymorph S44

The nominal charges in CeCr2AgO8 are Ce +3, Cr +6, Ag +1 and O -2. A structure search gave the polymorphs and their orderings their names. “The learned potential” is the interatomic potential of that search. Our DFT code, like VASP, is a plane-wave DFT code. r²SCAN+EpsX is a hybrid whose share of exact exchange is set by the crystal's calculated ε∞. These logs supplement a report on the compound, whose other calculations supply the inputs that aren't derived here.

S44, an ordered state, as partly relaxed in r²SCAN+rVV10 with no U, in fractional coordinates:
P-1; a 6.800, b 6.988, c 7.214, α 79.1, β 83.1, γ 87.7
Ce 2i 0.326 0.684 0.834
Cr 2i 0.127 0.312 0.231
Cr 2i 0.431 0.790 0.297
Ag 2i 0.072 0.179 0.767
O 2i 0.442 0.414 0.684
O 2i 0.334 0.381 0.080
O 2i 0.999 0.147 0.156
O 2i 0.815 0.763 0.558
O 2i 0.690 0.195 0.496
O 2i 0.728 0.214 0.859
O 2i 0.040 0.506 0.777
O 2i 0.419 0.023 0.780
Ce has 8 O at 2.39–2.49 Å; Cr has 4 O at 1.60–1.70 Å; Ag has 5 O at 2.29–2.56 Å.
By those neighbours, the Ce polyhedra share edges with one another and form isolated groups; no two Cr share an anion; no two Ag share an anion. All the bonds between cations and anions together form a three-dimensional network.

A calculation below may use another cell or other axes, or relax the structure again.

## Magnetism of CeCr2AgO8, polymorph S44

These runs look for the magnetic ground state. They fix a Hubbard U, try several fillings of the open shells, and go on to compare spin orders where there are any to compare.

Starting structure, polymorph S44, from a relaxation in r²SCAN+rVV10 that didn't meet its tolerances
atoms  volume (Å³ an atom)
24     13.922

Our DFT code, linear response in r²SCAN+U, polymorph S44, in a first state, with U in = Ce 4.0 eV, Cr 4.0 eV, cell repeated 1×1×1
Crystal: 24 atoms, lattice volume = 334.121 Å³
Cr (atom 16 and its equivalents): n₀ = 4.3143, χ₀ = -0.6433 eV⁻¹, χ = -0.1358 eV⁻¹, U = 5.807 eV
Cr (atom 17 and its equivalents): n₀ = 4.3143, χ₀ = -0.6433 eV⁻¹, χ = -0.1358 eV⁻¹, U = 5.808 eV
Cr (atom 18 and its equivalents): n₀ = 4.3053, χ₀ = -0.6044 eV⁻¹, χ = -0.1342 eV⁻¹, U = 5.796 eV
Cr (atom 19 and its equivalents): n₀ = 4.3053, χ₀ = -0.6044 eV⁻¹, χ = -0.1342 eV⁻¹, U = 5.796 eV
Ce (atom 22 and its equivalents): n₀ = 1.1342, χ₀ = -0.0502 eV⁻¹, χ = -0.0403 eV⁻¹, U = 4.858 eV
Ce (atom 23 and its equivalents): n₀ = 1.1342, χ₀ = -0.0517 eV⁻¹, χ = -0.0414 eV⁻¹, U = 4.798 eV

Our DFT code, linear response in r²SCAN+U, polymorph S44, in the lowest state of the search below, with U in = Ce 4.83 eV, Cr 5.8 eV, cell repeated 1×1×1
Crystal: 24 atoms, lattice volume = 334.121 Å³
Cr (atom 16 and its equivalents): n₀ = 4.2941, χ₀ = -0.6345 eV⁻¹, χ = -0.1384 eV⁻¹, U = 5.647 eV
Cr (atom 18 and its equivalents): n₀ = 4.2858, χ₀ = -0.6018 eV⁻¹, χ = -0.1377 eV⁻¹, U = 5.602 eV
Ce (atom 22 and its equivalents): n₀ = 1.1258, χ₀ = -0.0408 eV⁻¹, χ = -0.0342 eV⁻¹, U = 4.709 eV



Occupation-matrix control in r²SCAN+U, polymorph S44, Cr with 0 electrons: 1 of 1 starts converged (the shell has 1 high-spin filling), and the lowest 1 are listed
start           above lowest (eV an ion)  gap (eV)  moments (μB)
↑ none, ↓ none  0.0000                    1.44      Cr |m| 0.05 to 0.16 Ce +0.93,+0.93

Occupation-matrix control in r²SCAN+U, polymorph S44, Ce with 1 electrons: 11 of 11 starts converged (its two orbital bases give 11 distinct high-spin fillings), and the lowest 10 are listed.

start                above lowest (eV an ion)  gap (eV)  moments (μB)
↑ y(z2-x2), ↓ none   0.0000                    1.39      Cr |m| 0.04 to 0.20 Ce +0.93,+0.93
↑ z(x2-y2), ↓ none   0.0000                    1.38      Cr |m| 0.04 to 0.21 Ce +0.93,+0.93
↑ yz2, ↓ none        0.0002                    1.37      Cr |m| 0.04 to 0.21 Ce +0.93,+0.93
↑ y3, ↓ none         0.0015                    1.52      Cr |m| 0.03 to 0.14 Ce +0.94,+0.94
↑ xyz, ↓ none        0.0015                    1.36      Cr |m| 0.04 to 0.23 Ce +0.93,+0.93
↑ xz2, ↓ none        0.0020                    1.48      Cr |m| 0.04 to 0.16 Ce +0.93,+0.93
↑ x3, ↓ none         0.0022                    1.49      Cr |m| 0.02 to 0.16 Ce +0.94,+0.94
↑ y(3x2-y2), ↓ none  0.0025                    1.36      Cr |m| 0.05 to 0.22 Ce +0.93,+0.93
↑ x(y2-z2), ↓ none   0.0027                    1.43      Cr |m| 0.04 to 0.19 Ce +0.93,+0.93
↑ z3, ↓ none         0.1592                    1.20      Cr |m| 0.04 to 0.19 Ce +0.93,+0.93

U-ramping in r²SCAN+U, polymorph S44
share of U  E (eV)        gap (eV)
0           -51024.31294  0.229
0.1         -51021.25906  0.27
0.2         -51018.22951  0.326
0.4         -51012.23819  0.518
0.6         -51006.32099  0.869
0.8         -51000.45254  1.296
1           -50994.61926  1.386

The routes to the ground state at that U, polymorph S44. Each is named for its start, which the run is free to leave. The fillings tried have the nominal charge's count of electrons, or one within an electron of it. Where none of them beat the state that the search began with, an element's lowest filling is that state's
route                          E (eV)        gap (eV)  moments (μB)
lowest of all                  -50994.62246  1.396     Cr +0.20,+0.20,+0.04,+0.04 Ce +0.93,+0.93
each element's lowest filling  -50994.62245  1.402     Cr +0.19,+0.19,+0.04,+0.04 Ce +0.93,+0.93
Our code's search              -50994.62246  1.396     Cr +0.20,+0.20,+0.04,+0.04 Ce +0.93,+0.93
U-ramping                      -50994.61926  1.386     Cr +0.21,+0.21,+0.05,+0.05 Ce +0.93,+0.93

Unlike fillings after relaxation of the cell and atoms in r²SCAN+U+D4, polymorph S44. The spin orders are calculated on filling 1
state      atoms  volume (Å³ an atom)  space group  E (eV)        gap (eV)  moments (μB)
filling 1  24     14.377               P-1          -50996.96491  1.814     Cr +0.03,+0.02,+0.01,+0.01 Ce +0.95,+0.95
filling 2  24     14.365               P-1          -50996.96477  1.814     Cr +0.02,+0.02,+0.01,+0.01 Ce +0.95,+0.95

The primitive cell to which the supercells and wavevectors below refer, and its spins, polymorph S44
a =   6.9062  -0.0249   0.0881  (Å; length 6.907)
b =   0.2764   7.0317   0.0394  (Å; length 7.037)
c =   1.0070   1.2969   7.1235  (Å; length 7.310)
element  fractional position   moment (μB)
Ce       0.3302 0.6881 0.8361  +0.95
Ce       0.6701 0.3126 0.1632  +0.95

Collinear spin orders in r²SCAN+U, polymorph S44, with the occupation matrices held (which in tests changed such energies by up to about a third): the lowest 14 of 24, each against parallel spins in its own supercell (rows of the matrix on the primitive cell)
supercell    spins     above parallel (meV a primitive cell)  gap (eV)
103/010/004  uuuuuudd  0.222                                  1.83
400/010/001  uuuuuudd  0.227                                  1.83
100/011/004  uuuuuudd  0.229                                  1.82
100/040/001  uuuuuudd  0.230                                  1.82
100/010/004  uuuuduud  0.234                                  1.82
100/013/004  uuuuduud  0.236                                  1.83
110/020/001  uddu      0.427                                  1.82
101/011/002  uudd      0.433                                  1.82
200/010/001  uddu      0.439                                  1.82
101/010/002  uudd      0.445                                  1.83
100/020/001  uddu      0.453                                  1.82
200/010/001  uudd      0.454                                  1.82
100/011/002  uudd      0.460                                  1.83
110/020/001  uudd      0.461                                  1.82

The order that is called the lowest from here on, polymorph S44
uu in 100/010/001

Heisenberg fit, E = −Σ J s·s′ over pairs of unit spins within 7.0 Å, polymorph S44: 24 orders, rms energy 0.414 meV, rms miss of an order that is left out 0.145 meV
pair   distance (Å)  pairs a cell  J (meV)  error (meV)
Ce–Ce  4.13–4.13     1             0.051    0.022
Ce–Ce  5.36–5.36     1             0.063    0.022
Ce–Ce  6.08–6.08     1             0.060    0.021
Ce–Ce  6.14–6.14     1             0.065    0.021
Ce–Ce  6.18–6.18     1             0.066    0.021
Ce–Ce  6.71–6.71     1             0.045    0.019
Ce–Ce  6.91–6.91     2             0.025    0.010

Classical Monte Carlo on the fitted couplings, without anisotropy, polymorph S44. The order parameter m is the root of the spins' share in their strongest wavevector, and the other columns are the largest cell's. χ is from the net moment's mean square with nothing subtracted, so in a cell with a net moment it grows with the cell
T (K)  m, 432 spins  m, 1024 spins  m, 3456 spins  C (k_B a spin)  χ (μB/T a spin)  net moment / saturation  wavevector
0.343  0.896         0.893          0.889          1.37            1.6e+03          0.889                    0 0 0
0.455  0.857         0.853          0.847          1.02            1.09e+03         0.847                    0 0 0
0.604  0.800         0.794          0.786          1.36            709              0.786                    0 0 0
0.802  0.710         0.696          0.685          1.62            406              0.685                    0 0 0
1.06   0.505         0.484          0.453          2.27            134              0.453                    0 0 0
1.41   0.195         0.142          0.089          0.45            1.39             0.049                    0 0 0.083
1.88   0.160         0.113          0.068          0.21            0.382            0.030                    0 0 0.083

Peaks in that Monte Carlo, polymorph S44
spins  peak of m's variance (K)  maximum of smoothed C (K)  its height (k_B a spin)
432    1.16                      1.06                       2.07
1024   1.16                      1.14                       2.12
3456   1.14                      1.06                       2.28
peak of m's variance for 8 sets of couplings drawn from the fit's errors, each cooled through half as many temperatures, 432 spins (K): 1.17, 1.16, 1.16, 1.14, 1.05, 1.16, 1.08, 1.19
their standard deviation (K): 0.05
m at the lowest temperature (0.0309 K), from the smallest cell to the largest: 0.991, 0.991, 0.991
the largest cell's strongest wavevector at the 51 temperatures below the peak: 0 0 0 at 51
its highest m there: 0.991

The lowest order after its own relaxation in r²SCAN+U+D4, polymorph S44
state         atoms  volume (Å³ an atom)  space group  E (eV)        gap (eV)  moments (μB)
lowest order  24     14.377               P-1          -50996.96492  1.814     Cr +0.03,+0.02,+0.01,+0.01 Ce +0.95,+0.95



Our DFT code, the run with spin–orbit coupling, polymorph S44. Fully relativistic potentials give this energy a zero of its own.
r²SCAN+U gives a shell that isn't half full too little orbital moment, in an f shell by several times, so its orbital and total moments here are unreliable
Magnetization: |M| = 1.9813 μB,  M = (+1.9813, -0.0001, +0.0000) μB
E sigma→0 (E₀):  -50945.747048 eV
--- Hubbard shell moments (per corrected site; Tr N in electrons; μ in μ_B) ---
  shell 0 (Cr): Tr N=4.2982  μ_S=(+0.0425, +0.0000, -0.0001)  μ_L=(+0.0003, -0.0000, +0.0002)  μ=(+0.0428, -0.0000, +0.0000)
  shell 1 (Cr): Tr N=4.2981  μ_S=(+0.0426, +0.0000, -0.0001)  μ_L=(+0.0003, -0.0000, +0.0002)  μ=(+0.0428, -0.0000, +0.0000)
  shell 2 (Cr): Tr N=4.2855  μ_S=(+0.0166, +0.0000, +0.0001)  μ_L=(-0.0003, -0.0000, -0.0000)  μ=(+0.0163, +0.0000, +0.0001)
  shell 3 (Cr): Tr N=4.2856  μ_S=(+0.0167, +0.0000, +0.0001)  μ_L=(-0.0003, +0.0000, -0.0000)  μ=(+0.0163, +0.0000, +0.0001)
  shell 4 (Ce): Tr N=1.1227  μ_S=(+0.9885, -0.0001, +0.0000)  μ_L=(-0.2044, +0.0028, -0.0078)  μ=(+0.7841, +0.0027, -0.0078)
  (the other shells' lines are left out)

Our DFT code, high-frequency dielectric tensor by linear response in HSE06, polymorph S44, and the hybrid's share of exact exchange
  4.098    0.168    0.007
  0.168    4.141   -0.081
  0.007   -0.080    4.069
3 / trace = 3 / 12.308 = 0.244
Our DFT code warned that the k-mesh looks too coarse for this response.

On the structure relaxed in r2SCAN+EpsX+D4, polymorph S44 (24 atoms, P-1, 13.743 Å³ an atom). The gaps are between the points of a coarse k-mesh, and so are upper limits
method and order              E (eV)        gap (eV)  net moment (μB)  moments (μB)
r2SCAN+EpsX+D4, lowest order  -51004.72351  3.053     2.0              Cr +0.01,+0.01,+0.00,+0.00 Ce +0.95,+0.95
HSE06+D4, lowest order        -50935.3699   1.993     2.0              Cr +0.01,+0.01,+0.00,+0.00 Ce +0.94,+0.94

The lowest order's own cell after that relaxation, and its moments over 0.3 μB, polymorph S44
a =   6.5525   0.0060   0.0257  (Å; length 6.553)
b =   0.2947   7.0614  -0.0613  (Å; length 7.068)
c =   0.8966   1.2073   7.1215  (Å; length 7.279)
element  fractional position   moment (μB)
Ce       0.3515 0.6972 0.8062  +0.95
Ce       0.6488 0.3035 0.1930  +0.95

### Limits

An order is the lowest only among the collinear ones that were tried, and on the one state of the open shells that they started from. Any temperature is for classical spins with fitted couplings. For an open f shell that isn't half filled, those leave out the shell's large anisotropy, and the temperature is no prediction.

## Charges and bonding of CeCr2AgO8 in polymorph S44

It is one ordered structure, in space group P-1.

Bader's analysis divides space at the surfaces across which the electron density has no gradient, so that each nucleus has a basin. The basins were found in the density of all electrons, rebuilt from the projector-augmented waves, with the weights of Yu and Trinkle in critic2. The smooth valence density was then added up in them, since a grid can't resolve the cusps at the nuclei.

The cell has 24 atoms, and these vectors in Å, which fix the axes x, y and z and all fractional coordinates: a₁ = (6.8002, -0.0059, -0.0201); a₂ = (0.2907, 6.9822, 0.0391); a₃ = (0.8846, 1.2948, 7.0416). The density is that of r²SCAN+rVV10 in VASP at 600 eV, on a 4×4×4 mesh of k-points, and is tabulated on a grid of 100×100×108 points. A Hubbard U − J of 4.9 eV on the f shell of Ce is added, as calculated in VASP for this composition, chosen within the range tried to match HSE06's gap, and the structure is kept as it was relaxed, without a U and with the relaxation's own spins. The spins are in the lowest collinear order that was found for a cell of 24 atoms, with all parallel.

```
       N       E                     dE             d eps       ncg     rms          rms(c)
DAV:   1     0.578595924394E+04    0.57860E+04   -0.10128E+05 20968   0.228E+03
DAV:   2     0.101193289365E+04   -0.47740E+04   -0.46128E+04 26648   0.117E+03
DAV:   3    -0.107169717369E+03   -0.11191E+04   -0.10401E+04 35968   0.618E+02
DAV:   4    -0.374616633327E+03   -0.26745E+03   -0.24160E+03 39168   0.352E+02
DAV:   5    -0.438703714778E+03   -0.64087E+02   -0.58727E+02 39168   0.154E+02
DAV:   6    -0.457970058969E+03   -0.19266E+02   -0.17831E+02 39168   0.934E+01    0.827E+01
DAV:   7    -0.302128487282E+03    0.15584E+03   -0.21262E+02 35664   0.168E+02    0.487E+01
DAV:   8    -0.300888147819E+03    0.12403E+01   -0.12022E+02 38952   0.854E+01    0.477E+01
DAV:   9    -0.302733390589E+03   -0.18452E+01   -0.28612E+01 36640   0.563E+01    0.526E+01
DAV:  10    -0.303859538246E+03   -0.11261E+01   -0.76440E+00 38776   0.214E+01    0.569E+01
DAV:  11    -0.309987953045E+03   -0.61284E+01   -0.12060E+01 35992   0.452E+01    0.667E+01
DAV:  12    -0.314363894497E+03   -0.43759E+01   -0.72772E+00 36424   0.304E+01    0.551E+01
DAV:  13    -0.305472099811E+03    0.88918E+01   -0.13857E+01 36080   0.599E+01    0.349E+01
DAV:  14    -0.302357112897E+03    0.31150E+01   -0.48051E+00 38568   0.218E+01    0.352E+01
DAV:  15    -0.304382221812E+03   -0.20251E+01   -0.66671E+00 37032   0.198E+01    0.329E+01
DAV:  16    -0.301604927957E+03    0.27773E+01   -0.11088E+01 35792   0.525E+01    0.488E+01
DAV:  17    -0.303911856963E+03   -0.23069E+01   -0.46629E+00 38512   0.170E+01    0.452E+01
DAV:  18    -0.305589191149E+03   -0.16773E+01   -0.80456E-01 38392   0.112E+01    0.359E+01
DAV:  19    -0.307051752910E+03   -0.14626E+01   -0.76525E-01 37440   0.116E+01    0.268E+01
DAV:  20    -0.306666519683E+03    0.38523E+00   -0.58328E-01 37256   0.669E+00    0.302E+01
DAV:  21    -0.306111173788E+03    0.55535E+00   -0.19948E-01 38448   0.503E+00    0.348E+01
DAV:  22    -0.306350015079E+03   -0.23884E+00   -0.21865E-01 37104   0.540E+00    0.274E+01
DAV:  23    -0.306734884413E+03   -0.38487E+00   -0.39087E-01 37888   0.749E+00    0.222E+01
DAV:  24    -0.306632984546E+03    0.10190E+00   -0.25897E-01 37464   0.643E+00    0.236E+01
DAV:  25    -0.306736852582E+03   -0.10387E+00   -0.30900E-01 38288   0.566E+00    0.186E+01
DAV:  26    -0.306800526576E+03   -0.63674E-01   -0.39451E-01 37096   0.734E+00    0.107E+01
DAV:  27    -0.306805990628E+03   -0.54641E-02   -0.21732E-01 39016   0.342E+00    0.952E+00
DAV:  28    -0.306812356340E+03   -0.63657E-02   -0.65784E-02 36848   0.258E+00    0.593E+00
DAV:  29    -0.306812835025E+03   -0.47869E-03   -0.56084E-02 38176   0.257E+00    0.204E+00
DAV:  30    -0.306845754431E+03   -0.32919E-01   -0.10718E-01 37864   0.541E+00    0.450E+00
DAV:  31    -0.306856499298E+03   -0.10745E-01   -0.23853E-02 38888   0.129E+00    0.334E+00
DAV:  32    -0.306863889650E+03   -0.73904E-02   -0.10400E-02 38560   0.114E+00    0.255E+00
DAV:  33    -0.306861921014E+03    0.19686E-02   -0.65760E-03 38432   0.116E+00    0.103E+00
DAV:  34    -0.306860272811E+03    0.16482E-02   -0.36778E-03 38648   0.463E-01    0.706E-01
DAV:  35    -0.306859208308E+03    0.10645E-02   -0.29605E-03 37304   0.522E-01    0.596E-01
DAV:  36    -0.306859000216E+03    0.20809E-03   -0.18601E-03 38600   0.528E-01    0.636E-01
DAV:  37    -0.306859167398E+03   -0.16718E-03   -0.10050E-03 36240   0.244E-01    0.266E-01
DAV:  38    -0.306859224695E+03   -0.57297E-04   -0.87910E-04 35256   0.257E-01    0.221E-01
DAV:  39    -0.306859403149E+03   -0.17845E-03   -0.85072E-04 36000   0.202E-01    0.263E-01
DAV:  40    -0.306859728704E+03   -0.32556E-03   -0.13422E-03 33008   0.216E-01    0.478E-01
DAV:  41    -0.306860168532E+03   -0.43983E-03   -0.22712E-03 36152   0.269E-01    0.646E-01
DAV:  42    -0.306860513041E+03   -0.34451E-03   -0.94965E-04 33200   0.142E-01    0.543E-01
DAV:  43    -0.306860576010E+03   -0.62969E-04   -0.15723E-04 22208   0.624E-02    0.522E-01
DAV:  44    -0.306860569862E+03    0.61487E-05   -0.18225E-05 16776   0.360E-02
   1 F= -.30686057E+03 E0= -.30686057E+03  d E =-.103124E-52  mag=     2.0281
```

This is critic2's table, with the atoms in order of atomic number. Volumes are in bohr³, each of 0.14818 Å³. The last column has the valence electrons in each basin, and the columns cp, ncp and mult, which label the sites, aren't used. Nor are Pop and Lap, the sums of the whole density and its Laplacian, which the cusps spoil.

```
* Integrated atomic properties
# Integrable properties 1 to 4
# Id   cp   ncp   Name  Z   mult     Volume            Pop             Lap          electrons
  1    1    1      O    8   --   9.44778224E+01  8.86898929E+00  1.59188085E-01  6.88813825E+00
  2    2    1      O    8   --   9.44778224E+01  8.86898929E+00  1.59188085E-01  6.88813825E+00
  3    3    2      O    8   --   9.49479052E+01  9.03018840E+00  2.03475206E-01  7.04809404E+00
  4    4    2      O    8   --   9.49479052E+01  9.03018840E+00  2.03475206E-01  7.04809404E+00
  5    5    3      O    8   --   9.19140079E+01  8.95509185E+00  6.65024432E-01  6.95433034E+00
  6    6    3      O    8   --   9.19140079E+01  8.95509185E+00  6.65024432E-01  6.95433034E+00
  7    7    4      O    8   --   1.13217647E+02  8.73217552E+00 -1.57785680E-01  6.78027918E+00
  8    8    4      O    8   --   1.13217647E+02  8.73217552E+00 -1.57785680E-01  6.78027918E+00
  9    9    5      O    8   --   1.08490679E+02  8.88296846E+00  5.10493630E-01  6.91405431E+00
  10   10   5      O    8   --   1.08490679E+02  8.88296846E+00  5.10493630E-01  6.91405431E+00
  11   11   6      O    8   --   9.38538375E+01  8.94350607E+00  5.94474493E-01  6.95851630E+00
  12   12   6      O    8   --   9.38538375E+01  8.94350607E+00  5.94474493E-01  6.95851630E+00
  13   13   7      O    8   --   9.53502905E+01  8.93341999E+00 -1.88091103E+00  6.93160224E+00
  14   14   7      O    8   --   9.53502905E+01  8.93341999E+00 -1.88091103E+00  6.93160224E+00
  15   15   8      O    8   --   1.02259004E+02  8.94554066E+00 -1.42498825E-01  6.95525019E+00
  16   16   8      O    8   --   1.02259004E+02  8.94554066E+00 -1.42498826E-01  6.95525019E+00
  17   17   9      Cr   24  --   5.11245349E+01  2.19794229E+01  1.01437104E-01  1.18928974E+01
  18   18   9      Cr   24  --   5.11245349E+01  2.19794229E+01  1.01437104E-01  1.18928974E+01
  19   19   10     Cr   24  --   4.99775739E+01  2.73579268E+01 -1.30683582E+00  1.18460892E+01
  20   20   10     Cr   24  --   4.99775739E+01  2.73579268E+01 -1.30683582E+00  1.18460892E+01
  21   21   11     Ag   47  --   1.20272935E+02  4.59528065E+01  1.22676779E+00  1.81250245E+01
  22   22   11     Ag   47  --   1.20272935E+02  4.59528065E+01  1.22676779E+00  1.81250245E+01
  23   23   12     Ce   58  --   1.11493213E+02  5.33024958E+01  2.71706133E-02  9.70572488E+00
  24   24   12     Ce   58  --   1.11493213E+02  5.33024958E+01  2.71706134E-02  9.70572488E+00
------------------------------------------------------------------------------------------------
  Sum                            2.25475890E+03  4.39769064E+02 -7.45524475E-12  2.14000002E+02
```

critic2 took 3.4 s, reading the grids included, with 16 threads (Intel(R) Xeon(R) Processor).

The basins hold 214.000 of the cell's 214 valence electrons, and fill 334.12 of its 334.12 Å³. An atom's charge is the valence count that the calculation gives it, less the electrons N in its basin. Its radius is that of a sphere of the basin's volume.

The moments are sums of VASP's spin density in soft-edged spheres round the atoms, as large as can be without overlapping (radii Ce 1.08 Å). They miss the spin between the spheres, so they can lie below VASP's projected moments.

| Site | Atoms | Fractional position | Valence | N | Charge (e) | Volume (Å³) | Radius (Å) | Moment in a sphere (μB) |
| --- | --- | --- | --- | --- | --- | --- | --- | --- |
| Ce | 2 | 0.326 0.684 0.834 | 12 | 9.706 | +2.294 | 16.52 | 1.58 | +0.93, +0.93 |
| Cr1 | 2 | 0.127 0.312 0.231 | 14 | 11.893 | +2.107 | 7.58 | 1.22 | +0.02, +0.02 |
| Cr2 | 2 | 0.431 0.790 0.297 | 14 | 11.846 | +2.154 | 7.41 | 1.21 | +0.02, +0.02 |
| Ag | 2 | 0.072 0.179 0.767 | 19 | 18.125 | +0.875 | 17.82 | 1.62 | 0.00, 0.00 |
| O1 | 2 | 0.442 0.414 0.684 | 6 | 6.888 | -0.888 | 14.00 | 1.50 | -0.01, -0.01 |
| O2 | 2 | 0.334 0.381 0.080 | 6 | 7.048 | -1.048 | 14.07 | 1.50 | 0.00, 0.00 |
| O3 | 2 | 0.999 0.147 0.156 | 6 | 6.954 | -0.954 | 13.62 | 1.48 | 0.00, 0.00 |
| O4 | 2 | 0.815 0.763 0.558 | 6 | 6.780 | -0.780 | 16.78 | 1.59 | 0.00, 0.00 |
| O5 | 2 | 0.690 0.195 0.496 | 6 | 6.914 | -0.914 | 16.08 | 1.57 | -0.01, -0.01 |
| O6 | 2 | 0.728 0.214 0.859 | 6 | 6.958 | -0.958 | 13.91 | 1.49 | 0.00, 0.00 |
| O7 | 2 | 0.040 0.506 0.777 | 6 | 6.932 | -0.932 | 14.13 | 1.50 | 0.00, 0.00 |
| O8 | 2 | 0.419 0.023 0.780 | 6 | 6.955 | -0.955 | 15.15 | 1.54 | 0.00, 0.00 |

For an error bar the charges were found again in r²SCAN+U with lighter settings: 500 eV, a 2×2×2 mesh, a grid of 80×90×90 points and no rVV10.

```
* Integrated atomic properties
# Integrable properties 1 to 4
# Id   cp   ncp   Name  Z   mult     Volume            Pop             Lap          electrons
  1    1    1      O    8   --   9.46332923E+01  8.79968956E+00  1.19343620E-01  6.88256512E+00
  2    2    1      O    8   --   9.46332923E+01  8.79968956E+00  1.19343620E-01  6.88256512E+00
  3    3    2      O    8   --   9.44301476E+01  9.02164972E+00  8.86070420E-01  7.04042185E+00
  4    4    2      O    8   --   9.44301476E+01  9.02164972E+00  8.86070420E-01  7.04042185E+00
  5    5    3      O    8   --   9.22799718E+01  9.16562380E+00  2.24906301E+00  6.95221421E+00
  6    6    3      O    8   --   9.22799718E+01  9.16562380E+00  2.24906301E+00  6.95221421E+00
  7    7    4      O    8   --   1.13097141E+02  8.76134453E+00  1.14640625E+00  6.77611243E+00
  8    8    4      O    8   --   1.13097141E+02  8.76134453E+00  1.14640625E+00  6.77611243E+00
  9    9    5      O    8   --   1.08261333E+02  8.84683507E+00 -1.52023773E-01  6.90914666E+00
  10   10   5      O    8   --   1.08261333E+02  8.84683507E+00 -1.52023773E-01  6.90914666E+00
  11   11   6      O    8   --   9.33091043E+01  8.91193319E+00 -2.01592249E+00  6.95122572E+00
  12   12   6      O    8   --   9.33091043E+01  8.91193319E+00 -2.01592249E+00  6.95122572E+00
  13   13   7      O    8   --   9.56145866E+01  8.92797863E+00  1.96849045E+00  6.92866823E+00
  14   14   7      O    8   --   9.56145866E+01  8.92797863E+00  1.96849045E+00  6.92866823E+00
  15   15   8      O    8   --   1.02407556E+02  8.90204640E+00 -7.64184925E-01  6.95055963E+00
  16   16   8      O    8   --   1.02407556E+02  8.90204640E+00 -7.64184925E-01  6.95055963E+00
  17   17   9      Cr   24  --   5.11759435E+01  2.38055208E+01  9.74733519E-02  1.19103451E+01
  18   18   9      Cr   24  --   5.11759435E+01  2.38055208E+01  9.74733519E-02  1.19103451E+01
  19   19   10     Cr   24  --   5.03037929E+01  2.08192714E+01  5.42783907E-01  1.18666868E+01
  20   20   10     Cr   24  --   5.03037929E+01  2.08192714E+01  5.42783907E-01  1.18666868E+01
  21   21   11     Ag   47  --   1.20152745E+02  5.19688487E+01 -4.13740859E+00  1.81230641E+01
  22   22   11     Ag   47  --   1.20152745E+02  5.19688487E+01 -4.13740859E+00  1.81230641E+01
  23   23   12     Ce   58  --   1.11713836E+02  5.54667057E+01  5.99087654E-02  9.70899015E+00
  24   24   12     Ce   58  --   1.11713836E+02  5.54667057E+01  5.99087654E-02  9.70899015E+00
------------------------------------------------------------------------------------------------
  Sum                            2.25475890E+03  4.46794895E+02  5.37389577E-13  2.14000000E+02
```

critic2 took 1.8 s, reading the grids included, with 16 threads (AMD EPYC).

The error bar is the size of the change in each element's mean. It covers the settings, but neither the functional nor the choice of how to divide space.

| Element | First run (e) | Lighter settings (e) | ± |
| --- | --- | --- | --- |
| Ce | +2.294 | +2.291 | 0.003 |
| Cr | +2.131 | +2.112 | 0.019 |
| Ag | +0.875 | +0.877 | 0.002 |
| O | -0.929 | -0.924 | 0.005 |

Hirshfeld's rule divides space otherwise. It shares the density at each point among the atoms in proportion to their free, neutral densities, and usually gives smaller charges. Here it was applied to the smooth valence density of the first run.

```
* Integrated atomic properties
# Integrable properties 1 to 4
# Id   cp   ncp   Name  Z   mult     Volume            Pop             Lap          electrons
  1    1    1      O    8   --   6.36636383E+01  8.26486142E+00 -1.61514974E+00  6.28658221E+00
  2    2    1      O    8   --   6.36636383E+01  8.26486142E+00 -1.61514974E+00  6.28658221E+00
  3    3    2      O    8   --   5.95790568E+01  8.29646880E+00 -2.06166106E+00  6.31640798E+00
  4    4    2      O    8   --   5.95790568E+01  8.29646880E+00 -2.06166106E+00  6.31640798E+00
  5    5    3      O    8   --   6.03917156E+01  8.29916532E+00 -1.74351917E+00  6.30085475E+00
  6    6    3      O    8   --   6.03917156E+01  8.29916532E+00 -1.74351917E+00  6.30085475E+00
  7    7    4      O    8   --   7.30664114E+01  8.20291528E+00 -1.31244878E+00  6.25437068E+00
  8    8    4      O    8   --   7.30664114E+01  8.20291528E+00 -1.31244878E+00  6.25437068E+00
  9    9    5      O    8   --   6.90361925E+01  8.27330931E+00 -1.61917118E+00  6.30674371E+00
  10   10   5      O    8   --   6.90361925E+01  8.27330931E+00 -1.61917118E+00  6.30674371E+00
  11   11   6      O    8   --   6.11196081E+01  8.29421700E+00 -1.71191919E+00  6.31171888E+00
  12   12   6      O    8   --   6.11196081E+01  8.29421700E+00 -1.71191919E+00  6.31171888E+00
  13   13   7      O    8   --   6.18023532E+01  8.28401738E+00 -1.73974662E+00  6.28475359E+00
  14   14   7      O    8   --   6.18023532E+01  8.28401738E+00 -1.73974662E+00  6.28475359E+00
  15   15   8      O    8   --   6.48032098E+01  8.30271638E+00 -1.71298836E+00  6.31483990E+00
  16   16   8      O    8   --   6.48032098E+01  8.30271638E+00 -1.71298836E+00  6.31483990E+00
  17   17   9      Cr   24  --   1.24013567E+02  2.33728479E+01  2.89608842E+00  1.32725845E+01
  18   18   9      Cr   24  --   1.24013567E+02  2.33728479E+01  2.89608842E+00  1.32725845E+01
  19   19   10     Cr   24  --   1.25085039E+02  2.87898546E+01  2.92693780E+00  1.32651036E+01
  20   20   10     Cr   24  --   1.25085039E+02  2.87898546E+01  2.92693780E+00  1.32651036E+01
  21   21   11     Ag   47  --   1.48505708E+02  4.63880346E+01  1.18449245E+00  1.85608989E+01
  22   22   11     Ag   47  --   1.48505708E+02  4.63880346E+01  1.18449245E+00  1.85608989E+01
  23   23   12     Ce   58  --   2.16312951E+02  5.51161242E+01  6.50908544E+00  1.15251422E+01
  24   24   12     Ce   58  --   2.16312951E+02  5.51161242E+01  6.50908544E+00  1.15251422E+01
------------------------------------------------------------------------------------------------
  Sum                            2.25475890E+03  4.39769064E+02  5.01332309E-10  2.14000002E+02
```

critic2 took 9.7 s, reading the grids included, with 16 threads (Intel(R) Xeon(R) Processor).

| Element | Valence | Mean N | Hirshfeld charge (e) | Bader charge (e) |
| --- | --- | --- | --- | --- |
| Ce | 12 | 11.525 | +0.475 | +2.294 |
| Cr | 14 | 13.269 | +0.731 | +2.131 |
| Ag | 19 | 18.561 | +0.439 | +0.875 |
| O | 6 | 6.297 | -0.297 | -0.929 |

The nominal charges are oxidation states that were assumed with the composition, and not calculated, so they need not be this structure's. Against them the mean Bader charges are Ce +2.29 for +3 (76%), Cr +2.13 for +6 (36%), Ag +0.88 for +1 (88%) and O -0.93 for -2 (46%).

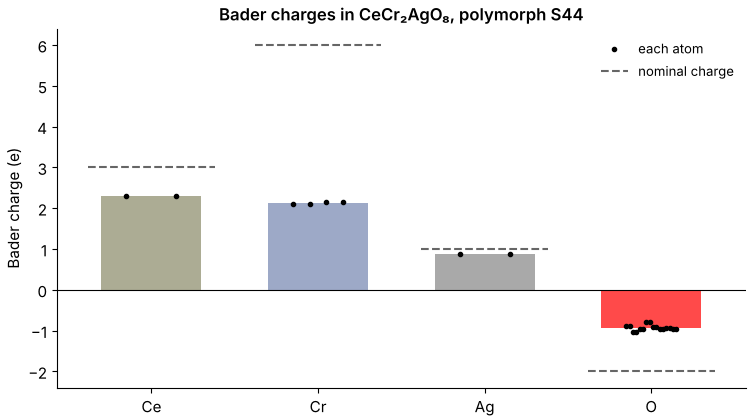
The Bader charge of each atom (dots) and each element's mean (bars), with the assumed nominal charges (dashed).

Neighbours are pairs with no third atom in the sphere that they span, and within 1.2 times either atom's nearest distance, with each distance scaled by the two covalent radii. A contact with under a fifth of the density of the densest one between the same elements is left out, as is one whose line dips twice. Along each pair's straight line the density of all electrons was interpolated, and its least value found. That lies close to the bond critical point of an unbent bond. It is low where closed shells touch, and higher where electrons are shared. Its place divides the distance into two radii.

| Pair | Distance (Å) | In the cell | Least density (e/Å³) | First radius (Å) | Second radius (Å) |
| --- | --- | --- | --- | --- | --- |
| Cr1–O4 | 1.603 | 2 | 1.802 | 0.83 | 0.77 |
| Cr2–O1 | 1.628 | 2 | 1.672 | 0.83 | 0.80 |
| Cr2–O5 | 1.638 | 2 | 1.629 | 0.84 | 0.80 |
| Cr2–O8 | 1.656 | 2 | 1.545 | 0.84 | 0.81 |
| Cr2–O6 | 1.657 | 2 | 1.545 | 0.85 | 0.81 |
| Cr1–O7 | 1.666 | 2 | 1.512 | 0.85 | 0.82 |
| Cr1–O3 | 1.680 | 2 | 1.456 | 0.86 | 0.82 |
| Cr1–O2 | 1.698 | 2 | 1.383 | 0.87 | 0.83 |
| Ce–O5 | 2.388 | 2 | 0.392 | 1.29 | 1.10 |
| Ce–O1 | 2.406 | 2 | 0.381 | 1.32 | 1.08 |
| Ce–O8 | 2.427 | 2 | 0.361 | 1.31 | 1.12 |
| Ce–O6 | 2.437 | 2 | 0.357 | 1.32 | 1.12 |
| Ce–O2 | 2.462 | 2 | 0.340 | 1.33 | 1.13 |
| Ce–O3 | 2.466 | 2 | 0.347 | 1.33 | 1.13 |
| Ce–O7 | 2.471 | 2 | 0.345 | 1.33 | 1.14 |
| Ce–O2 | 2.495 | 2 | 0.314 | 1.35 | 1.15 |
| Ag–O3 | 2.293 | 2 | 0.365 | 1.22 | 1.08 |
| Ag–O7 | 2.302 | 2 | 0.354 | 1.22 | 1.08 |
| Ag–O4 | 2.341 | 2 | 0.321 | 1.24 | 1.10 |
| Ag–O6 | 2.370 | 2 | 0.308 | 1.26 | 1.11 |
| Ag–O8 | 2.559 | 2 | 0.207 | 1.33 | 1.23 |

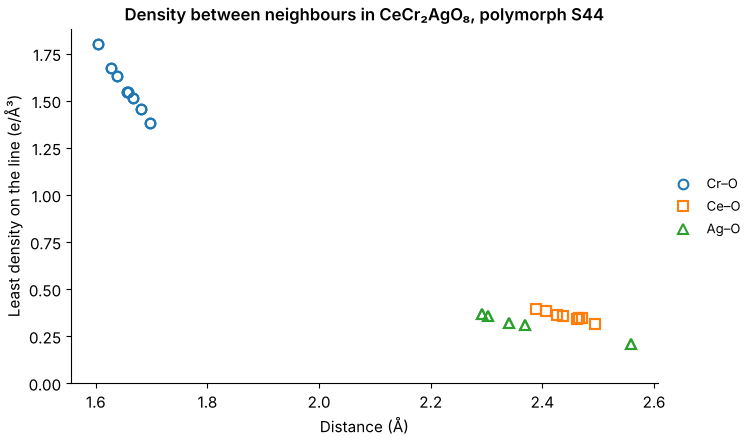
The least electron density on the straight line between each pair of neighbours, against their distance.

This is the density in e/Å³ along the densest contact of each pair of elements, against the share of the way from the first atom to the second.

| Share | Cr–O, 1.60 Å | Ce–O, 2.39 Å | Ag–O, 2.29 Å |
| --- | --- | --- | --- |
| 0.15 | 26.9 | 39 | 21.3 |
| 0.20 | 15.9 | 11.8 | 13.6 |
| 0.25 | 11.7 | 4.34 | 7.51 |
| 0.30 | 7.65 | 2.45 | 3.67 |
| 0.35 | 4.71 | 1.57 | 1.78 |
| 0.40 | 2.99 | 0.98 | 0.91 |
| 0.45 | 2.13 | 0.62 | 0.525 |
| 0.50 | 1.82 | 0.438 | 0.38 |
| 0.55 | 1.87 | 0.393 | 0.377 |
| 0.60 | 2.18 | 0.471 | 0.487 |
| 0.65 | 2.75 | 0.695 | 0.744 |
| 0.70 | 3.6 | 1.15 | 1.24 |
| 0.75 | 4.72 | 1.96 | 2.12 |
| 0.80 | 6.05 | 3.35 | 3.57 |
| 0.85 | 8.38 | 5.38 | 5.62 |

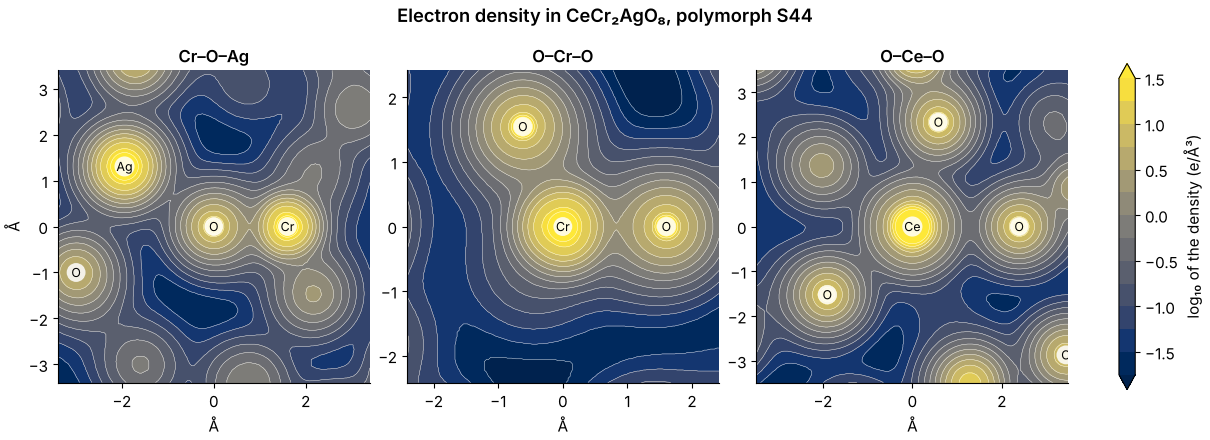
The density of all electrons in planes through Cr–O–Ag, O–Cr–O and O–Ce–O, with contours a quarter of a decade apart. Atoms within 0.35 Å of a plane are labelled.

The electron localisation function, ELF, is near 1 where electrons pair, 0.5 in a uniform gas, and near 0 between closed shells. It was found from the smooth valence orbitals, as the mean of the two spins', on a grid of 42×42×48 points, so it is only qualitative near a nucleus, and means nothing inside the cores. These are its values along the same lines.

| Share | Cr–O | Ce–O | Ag–O |
| --- | --- | --- | --- |
| 0.25 | 0.67 | 0.82 | 0.62 |
| 0.30 | 0.65 | 0.85 | 0.56 |
| 0.35 | 0.55 | 0.81 | 0.43 |
| 0.40 | 0.42 | 0.66 | 0.27 |
| 0.45 | 0.32 | 0.41 | 0.14 |
| 0.50 | 0.33 | 0.19 | 0.08 |
| 0.55 | 0.48 | 0.14 | 0.14 |
| 0.60 | 0.65 | 0.32 | 0.37 |
| 0.65 | 0.75 | 0.61 | 0.65 |
| 0.70 | 0.76 | 0.81 | 0.82 |
| 0.75 | 0.72 | 0.85 | 0.86 |

| Pair | Mean ELF where the density is least |
| --- | --- |
| Cr–O | 0.34 |
| Ce–O | 0.13 |
| Ag–O | 0.09 |

Its maxima above 0.6 that lie over 0.45 Å from every nucleus mark bonding pairs, lone pairs, or the closed outer shell of an anion or a cation. One this close to a heavy atom can lie inside its core. In a void with almost no density the function is unreliable. Those over 0.5 Å beyond the nearest atom's covalent radius aren't listed. This is the highest beside each site.

| Nearest site | ELF | Fractional position | Distance (Å) | Next nearest | Its distance (Å) |
| --- | --- | --- | --- | --- | --- |
| Ce | 0.90 | 0.405 0.714 0.750 | 0.76 | O5 | 1.95 |
| O7 | 0.86 | 0.071 0.476 0.708 | 0.59 | Cr1 | 2.03 |
| O4 | 0.86 | 0.762 0.786 0.500 | 0.58 | Ag | 2.09 |
| O5 | 0.86 | 0.238 0.857 0.521 | 0.61 | Cr2 | 2.07 |
| O2 | 0.86 | 0.690 0.595 0.000 | 0.61 | Cr1 | 1.97 |
| O1 | 0.86 | 0.405 0.476 0.625 | 0.62 | Cr2 | 2.15 |
| O6 | 0.86 | 0.714 0.214 0.938 | 0.57 | Ce | 1.90 |
| O8 | 0.86 | 0.405 0.952 0.750 | 0.59 | Ce | 1.93 |
| O3 | 0.85 | 0.024 0.810 0.917 | 0.59 | Cr1 | 1.89 |
| Cr1 | 0.78 | 0.119 0.333 0.167 | 0.47 | O2 | 1.54 |
| Cr2 | 0.78 | 0.595 0.143 0.708 | 0.49 | O8 | 1.47 |
| Ag | 0.62 | 0.976 0.881 0.208 | 0.53 | O3 | 1.83 |

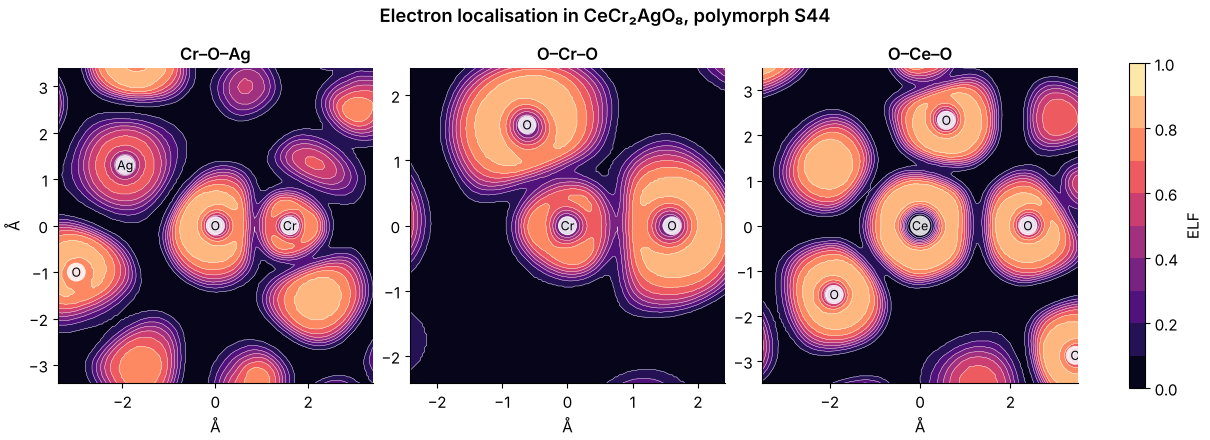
The electron localisation function of the valence electrons in planes through Cr–O–Ag, O–Cr–O and O–Ce–O. Atoms within 0.35 Å of a plane are labelled, and values inside their cores mean nothing. Any specks or ragged edges where the density is low are numerical noise.

VASP averages an electron's electrostatic energy in the smooth density over a small sphere round each nucleus. Between atoms of one element, a lower energy tends to bind the core electrons more tightly. It isn't a core level, which also feels exchange and correlation, and the true shape of the atom's own shells inside its sphere. So calculated core levels can split by more or less. These are VASP's values in eV, with the atoms in order of atomic number.

```
 average (electrostatic) potential at core
       1-120.6467       2-120.6467       3-120.8203       4-120.8203       5-121.0640
       6-121.0640       7-121.1325       8-121.1325       9-120.5473      10-120.5473
      11-120.6604      12-120.6604      13-121.1085      14-121.1085      15-120.5350
      16-120.5350      17-102.5870      18-102.5870      19-102.3584      20-102.3584
      21 -94.0488      22 -94.0488      23 -87.7111      24 -87.7111
```

| Site | Energy at the core (eV) | Below the element's mean (eV) | Madelung potential of the Bader charges (V) | Of the nominal charges (V) |
| --- | --- | --- | --- | --- |
| Ce | -87.711 | 0.00 | -19.74 | -29.67 |
| Cr1 | -102.587 | +0.11 | -23.79 | -61.60 |
| Cr2 | -102.358 | -0.11 | -25.42 | -63.53 |
| Ag | -94.049 | 0.00 | -10.55 | -17.00 |
| O1 | -120.647 | -0.17 | +11.46 | +27.78 |
| O2 | -120.820 | +0.01 | +14.36 | +30.04 |
| O3 | -121.064 | +0.25 | +12.37 | +26.76 |
| O4 | -121.132 | +0.32 | +9.88 | +28.07 |
| O5 | -120.547 | -0.27 | +11.68 | +28.03 |
| O6 | -120.660 | -0.15 | +12.37 | +28.05 |
| O7 | -121.109 | +0.29 | +12.51 | +28.35 |
| O8 | -120.535 | -0.28 | +12.06 | +27.53 |

The Madelung potentials are Ewald sums over point charges at the other nuclei. A higher one binds electrons more tightly, but it leaves out the atom's own charge and the shapes of its neighbours, so it need not follow small shifts. Their energy, E = ½ Σ qV, is -10.41 eV per atom with the Bader charges and -54.42 with the nominal ones.

## Thermal expansion and heat capacity of polymorph S44

The phonons here are calculated in the learned interatomic potential that was used for the structure search.

A harmonic crystal doesn't expand. A real one does because its frequencies change with strain, so that straining it can lower the phonons' free energy at the cost of some elastic energy. Two routes are taken. The first expands to first order about the static structure, which gives every direction. The second finds the least of the free energy over several volumes, which also gives the bulk modulus against temperature, but it keeps the static shape of the cell at each volume. Neither includes the change of frequency that the phonons' own amplitudes bring.

### Polymorph S44

The structure (P-1, 24 atoms) was taken from DFT and relaxed again in the learned potential, since phonons need a structure at rest in the forces that are used. Its volume went from 13.922 to 13.802 Å³ per atom, a change of −0.9%, and the furthest that an atom moved within the cell was 0.567 Å. The conventional cell is then a = 6.540, b = 7.103 and c = 7.286 Å, with α = 80.8°, β = 82.7° and γ = 87.2°.

The force constants come from moving each of the 24 atoms of the primitive cell by ±0.02 Å along three axes, in a supercell of 2760 atoms whose shortest repeat is 36.4 Å. On a mesh of 10×8×8 wave vectors, which avoids Γ, the frequencies reach 29.25 THz and average 11.05 THz. The lowest is 0.28 THz, so none is imaginary.

The mesh's modes are spread as follows, per atom of the crystal. Each mode is divided among the elements by their shares of its kinetic energy.

| Frequency (THz) | All | O | Cr | Ag | Ce |
| --- | --- | --- | --- | --- | --- |
| 0.00 to 0.98 | 0.0270 | 0.0051 | 0.0038 | 0.0129 | 0.0053 |
| 0.98 to 1.95 | 0.1938 | 0.0309 | 0.0191 | 0.1136 | 0.0302 |
| 1.95 to 2.93 | 0.2551 | 0.0838 | 0.0359 | 0.0761 | 0.0593 |
| 2.93 to 3.90 | 0.2880 | 0.1550 | 0.0547 | 0.0262 | 0.0522 |
| 3.90 to 4.88 | 0.2479 | 0.1467 | 0.0492 | 0.0126 | 0.0394 |
| 4.88 to 5.85 | 0.2208 | 0.1346 | 0.0479 | 0.0057 | 0.0326 |
| 5.85 to 6.83 | 0.1870 | 0.1439 | 0.0216 | 0.0017 | 0.0198 |
| 6.83 to 7.80 | 0.0805 | 0.0661 | 0.0055 | 0.0006 | 0.0082 |
| 8.78 to 9.75 | 0.0803 | 0.0783 | 0.0018 | 0.0001 | 0.0002 |
| 9.75 to 10.73 | 0.1711 | 0.1522 | 0.0183 | 0.0001 | 0.0005 |
| 10.73 to 11.70 | 0.2486 | 0.2128 | 0.0347 | 0.0002 | 0.0008 |
| 11.70 to 12.68 | 0.2418 | 0.2185 | 0.0223 | 0.0002 | 0.0009 |
| 12.68 to 13.65 | 0.0505 | 0.0400 | 0.0104 | 0.0000 | 0.0001 |
| 13.65 to 14.63 | 0.0410 | 0.0322 | 0.0087 | 0.0000 | 0.0001 |
| 24.38 to 25.36 | 0.1046 | 0.0769 | 0.0277 | 0.0000 | 0.0000 |
| 25.36 to 26.33 | 0.1977 | 0.1583 | 0.0393 | 0.0000 | 0.0001 |
| 26.33 to 27.31 | 0.1733 | 0.1313 | 0.0419 | 0.0000 | 0.0001 |
| 27.31 to 28.28 | 0.1151 | 0.0814 | 0.0336 | 0.0000 | 0.0001 |
| 28.28 to 29.26 | 0.0760 | 0.0522 | 0.0238 | 0.0000 | 0.0000 |

#### Heat capacity and entropy

With x = hν/kT, a mode adds k·x²eˣ/(eˣ − 1)² to the heat capacity, k[x/(eˣ − 1) − ln(1 − e⁻ˣ)] to the entropy, and hν/2 + kT ln(1 − e⁻ˣ) to the free energy. These are averaged over the mesh, and given per atom. The mean square frequency is 203.47 THz², which corresponds to a Debye temperature of (h/k)·√(5⟨ν²⟩/3) = 884 K.

| T (K) | Free energy (meV) | Energy (meV) | Entropy (k) | Cv (k) | Cv (J/(g K)) |
| --- | --- | --- | --- | --- | --- |
| 0 | 68.54 | 68.54 | 0.0000 | 0.0000 | 0.0000 |
| 30 | 68.44 | 68.79 | 0.1375 | 0.2873 | 0.0597 |
| 40 | 68.28 | 69.11 | 0.2425 | 0.4506 | 0.0937 |
| 50 | 68.02 | 69.57 | 0.3602 | 0.6078 | 0.1264 |
| 75 | 66.90 | 71.25 | 0.6729 | 0.9443 | 0.1963 |
| 100 | 65.12 | 73.59 | 0.9829 | 1.2137 | 0.2523 |
| 125 | 62.68 | 76.45 | 1.2781 | 1.4332 | 0.2979 |
| 150 | 59.63 | 79.74 | 1.5558 | 1.6126 | 0.3352 |
| 200 | 51.81 | 87.31 | 2.0596 | 1.8880 | 0.3925 |
| 250 | 41.96 | 95.91 | 2.5040 | 2.0942 | 0.4353 |
| 300 | 30.30 | 105.29 | 2.9007 | 2.2557 | 0.4689 |
| 350 | 17.02 | 115.30 | 3.2584 | 2.3837 | 0.4955 |
| 400 | 2.27 | 125.79 | 3.5836 | 2.4853 | 0.5166 |
| 450 | −13.82 | 136.68 | 3.8812 | 2.5662 | 0.5335 |
| 500 | −31.14 | 147.89 | 4.1550 | 2.6310 | 0.5469 |
| 600 | −69.10 | 170.99 | 4.6437 | 2.7259 | 0.5666 |
| 700 | −110.99 | 194.78 | 5.0690 | 2.7898 | 0.5799 |
| 800 | −156.32 | 219.02 | 5.4446 | 2.8343 | 0.5892 |
| 900 | −204.71 | 243.59 | 5.7804 | 2.8664 | 0.5959 |
| 1000 | −255.85 | 268.40 | 6.0837 | 2.8902 | 0.6008 |

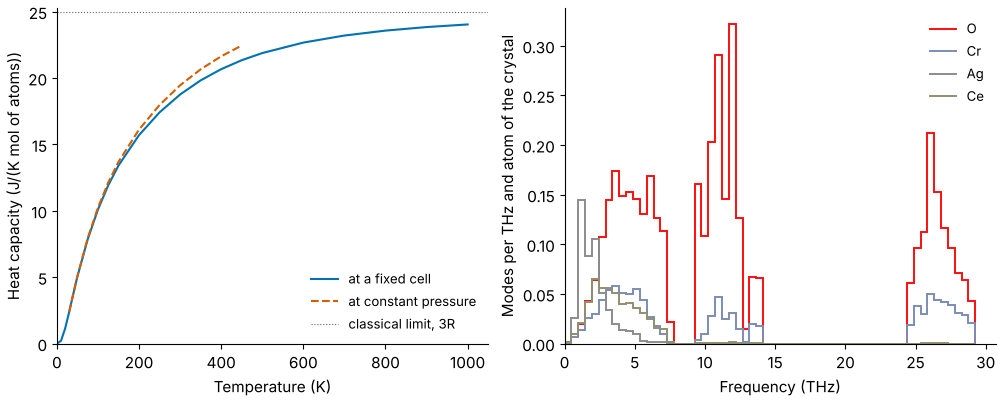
The lattice's heat capacity in S44 (left), and the density of the phonons from which it comes, divided among the elements by their shares of each mode's kinetic energy (right). The curve at constant pressure ends before the strain from warming passes 1.7% in the mean or 3% in one direction.

#### Stiffness

The cell was strained by ±0.6% in each of the six Voigt directions, with shears as engineering strains, and its atoms were relaxed each time. x, y and z are the Cartesian axes in which the conventional cell's unit vectors are a = (1.000, 0.004, 0.003), b = (0.044, 0.999, −0.011), c = (0.123, 0.165, 0.979). Stresses are in GPa, and positive in tension.

| Strain | xx | yy | zz | yz | xz | xy | Energy (meV/atom) | Largest shift (Å) |
| --- | --- | --- | --- | --- | --- | --- | --- | --- |
| +xx | 0.472 | 0.244 | 0.147 | −0.055 | −0.019 | 0.035 | 0.132 | 0.045 |
| −xx | −0.653 | −0.248 | −0.163 | 0.049 | 0.025 | −0.033 | 0.163 | 0.033 |
| +yy | 0.239 | 0.656 | 0.236 | −0.041 | −0.029 | 0.039 | 0.171 | 0.021 |
| −yy | −0.254 | −0.691 | −0.257 | 0.047 | 0.029 | −0.042 | 0.178 | 0.019 |
| +zz | 0.156 | 0.242 | 0.541 | −0.051 | 0.014 | 0.041 | 0.141 | 0.023 |
| −zz | −0.155 | −0.250 | −0.548 | 0.060 | −0.015 | −0.043 | 0.142 | 0.026 |
| +yz | −0.050 | −0.044 | −0.054 | 0.077 | 0.042 | −0.003 | 0.020 | 0.012 |
| −yz | 0.054 | 0.045 | 0.057 | −0.077 | −0.043 | 0.002 | 0.020 | 0.012 |
| +xz | −0.021 | −0.028 | 0.014 | 0.043 | 0.090 | −0.011 | 0.023 | 0.010 |
| −xz | 0.023 | 0.029 | −0.016 | −0.043 | −0.091 | 0.011 | 0.024 | 0.010 |
| +xy | 0.035 | 0.040 | 0.042 | −0.002 | −0.011 | 0.119 | 0.032 | 0.009 |
| −xy | −0.034 | −0.042 | −0.042 | 0.003 | 0.012 | −0.119 | 0.031 | 0.009 |

Each column of the stiffness is the difference between two such stresses over 0.012. So C₁₁ = (0.472 − (−0.653))/0.012 = 93.7 GPa. Making the matrix symmetric and giving it the relaxed structure's symmetry changes no entry by more than 0.1 GPa.

| C (GPa) | xx | yy | zz | yz | xz | xy |
| --- | --- | --- | --- | --- | --- | --- |
| xx | 93.7 | 41.0 | 25.9 | −8.6 | −3.7 | 5.7 |
| yy | 41.0 | 112.3 | 41.0 | −7.4 | −4.8 | 6.8 |
| zz | 25.9 | 41.0 | 90.8 | −9.2 | 2.4 | 7.0 |
| yz | −8.6 | −7.4 | −9.2 | 12.9 | 7.1 | −0.4 |
| xz | −3.7 | −4.8 | 2.4 | 7.1 | 15.1 | −1.9 |
| xy | 5.7 | 6.8 | 7.0 | −0.4 | −1.9 | 19.9 |

Its least eigenvalue is 5.6 GPa, so it resists every strain. Its inverse is the compliance S, and one over the sum of S's upper left nine entries is the static bulk modulus under even pressure, 46.1 GPa.

#### Grüneisen parameters

The force constants were calculated again in each of the twelve strained cells. A mode with eigenvector e and angular frequency ω then has γᵢ = −⟨e|∂D/∂εᵢ|e⟩/(2ω²) = −∂ln ω/∂εᵢ, where D is the dynamical matrix, and its volume parameter is the mean of γ along x, y and z. The optical modes at Γ are these. Modes within 0.005 THz share their mean. No separate long-range electric term is added to the phonons, so the splitting of longitudinal from transverse optical modes is missing at Γ and rough near it.

| Mode | THz | Mostly | γ xx | γ yy | γ zz | γ volume |
| --- | --- | --- | --- | --- | --- | --- |
| 4 | 1.15 | Ag 97% | 10.87 | 8.50 | 2.93 | 7.43 |
| 5 | 1.29 | Ag 76% | 11.50 | 11.54 | 3.45 | 8.83 |
| 6 | 1.49 | Ag 45% | 1.18 | 0.38 | 0.57 | 0.71 |
| 7 | 1.74 | Ag 69% | 0.98 | 2.64 | 2.06 | 1.89 |
| 8 | 2.06 | Ce 45% | 5.95 | 1.24 | 0.95 | 2.71 |
| 9 | 2.20 | Ce 70% | 7.05 | 0.51 | 0.88 | 2.81 |
| 10 | 2.24 | Ag 57% | 2.08 | 2.62 | 1.68 | 2.12 |
| 11 | 2.29 | Ag 54% | 0.44 | 1.45 | 0.37 | 0.75 |
| 12 | 2.61 | O 62% | 1.44 | −0.80 | 0.71 | 0.45 |
| 13 | 2.88 | O 53% | 1.51 | −0.08 | 0.05 | 0.49 |
| 14 | 3.17 | O 88% | 0.38 | 0.44 | 1.52 | 0.78 |
| 15 | 3.17 | O 40% | 0.11 | 2.51 | 0.89 | 1.17 |
| 16 | 3.27 | O 40% | 3.20 | 2.15 | 1.16 | 2.17 |
| 17 | 3.63 | O 83% | 4.06 | 1.32 | 2.08 | 2.49 |
| 18 | 3.72 | O 63% | 3.01 | 1.13 | 0.77 | 1.63 |
| 19 | 3.83 | O 60% | 0.84 | 2.16 | 2.10 | 1.70 |
| 20 | 3.90 | O 54% | 3.30 | 0.87 | 0.92 | 1.70 |
| 21 | 4.22 | O 61% | 5.49 | 1.57 | 2.59 | 3.22 |
| 22 | 4.54 | O 44% | 2.28 | 0.42 | 1.65 | 1.45 |
| 23 | 4.63 | O 60% | 4.32 | 2.69 | 1.29 | 2.76 |
| 24 | 4.89 | O 63% | 4.04 | 3.23 | 2.35 | 3.21 |
| 25 | 4.99 | O 65% | 2.48 | 1.48 | 1.29 | 1.75 |
| 26 | 5.06 | O 83% | 2.28 | 2.17 | 0.48 | 1.64 |
| 27 | 5.22 | O 65% | 1.80 | 1.39 | 1.21 | 1.46 |
| 28 | 5.52 | O 49% | 1.39 | 3.77 | 1.05 | 2.07 |
| 29 | 5.74 | O 57% | 1.46 | 2.56 | 2.87 | 2.30 |
| 30 | 5.78 | O 70% | 1.46 | 2.47 | 0.92 | 1.62 |
| 31 | 5.92 | O 77% | 1.13 | 1.09 | 2.70 | 1.64 |
| 32 | 6.25 | O 74% | 2.55 | 1.29 | −0.31 | 1.18 |
| 33 | 6.34 | O 83% | 2.45 | 2.73 | 0.36 | 1.85 |
| 34 | 6.45 | O 80% | 1.21 | 1.97 | 2.21 | 1.80 |
| 35 | 6.87 | O 77% | 1.61 | 1.59 | 2.40 | 1.87 |
| 36 | 7.03 | O 86% | 1.46 | 2.35 | 2.75 | 2.19 |
| 37 | 9.63 | O 98% | 0.21 | 0.02 | 0.04 | 0.09 |
| 38 | 9.63 | O 97% | 0.21 | 0.02 | 0.04 | 0.09 |
| 39 | 9.97 | O 91% | 0.24 | −0.03 | 0.14 | 0.12 |
| 40 | 10.27 | O 83% | 0.16 | −0.48 | −0.18 | −0.17 |
| 41 | 10.34 | O 89% | 0.26 | −0.03 | 0.08 | 0.10 |
| 42 | 10.52 | O 85% | 0.31 | −0.12 | 0.19 | 0.13 |
| 43 | 10.58 | O 86% | 0.23 | 0.07 | 0.06 | 0.12 |
| 44 | 10.95 | O 91% | 0.44 | 0.17 | 0.13 | 0.25 |
| 45 | 10.98 | O 94% | 0.81 | 0.34 | 0.19 | 0.45 |
| 46 | 11.13 | O 91% | 0.57 | 0.32 | −0.16 | 0.24 |
| 47 | 11.33 | O 84% | 0.47 | 0.26 | 0.02 | 0.25 |
| 48 | 11.62 | O 82% | 0.36 | 0.11 | 0.12 | 0.19 |
| 49 | 11.75 | O 89% | 0.37 | 0.32 | 0.46 | 0.39 |
| 50 | 11.75 | O 92% | 0.37 | 0.32 | 0.46 | 0.39 |
| 51 | 12.04 | O 88% | 0.23 | 0.36 | 0.47 | 0.35 |
| 52 | 12.18 | O 86% | 0.44 | 0.49 | 0.57 | 0.50 |
| 53 | 12.40 | O 97% | 0.65 | 0.13 | 0.53 | 0.44 |
| 54 | 12.89 | O 86% | 0.04 | 0.11 | 0.20 | 0.11 |
| 55 | 13.56 | O 77% | 0.41 | 0.41 | 0.03 | 0.28 |
| 56 | 13.72 | O 76% | 0.39 | 0.31 | 0.22 | 0.31 |
| 57 | 24.70 | O 76% | 1.07 | 0.15 | 0.08 | 0.43 |
| 58 | 25.08 | O 67% | 0.25 | 0.43 | 0.58 | 0.42 |
| 59 | 25.39 | O 84% | 0.70 | 0.15 | 0.12 | 0.32 |
| 60 | 25.50 | O 72% | 0.28 | 0.33 | 0.53 | 0.38 |
| 61 | 25.93 | O 74% | 0.46 | 0.43 | 0.22 | 0.37 |
| 62 | 25.97 | O 85% | 0.41 | 0.33 | 0.16 | 0.30 |
| 63 | 26.18 | O 74% | 0.16 | 0.29 | 0.16 | 0.20 |
| 64 | 26.29 | O 81% | 0.00 | 0.15 | 0.11 | 0.09 |
| 65 | 26.63 | O 83% | 0.13 | 0.22 | 0.21 | 0.19 |
| 66 | 26.74 | O 80% | −0.19 | 0.09 | 0.08 | 0.00 |
| 67 | 26.83 | O 70% | 0.41 | 0.04 | 0.09 | 0.18 |
| 68 | 27.00 | O 72% | 0.29 | 0.08 | 0.21 | 0.20 |
| 69 | 27.79 | O 74% | −0.13 | 0.28 | 0.01 | 0.05 |
| 70 | 27.95 | O 71% | −0.10 | 0.14 | 0.11 | 0.05 |
| 71 | 28.03 | O 67% | 0.01 | 0.26 | 0.18 | 0.15 |
| 72 | 28.30 | O 67% | −0.27 | 0.14 | 0.11 | −0.01 |

Over the whole mesh, with the branches numbered by frequency at each wave vector:

| Branch | Range (THz) | Mean γ | Its standard deviation | Heat capacity at 300 K (k) | Mostly |
| --- | --- | --- | --- | --- | --- |
| 1 | 0.28 to 1.08 | 5.59 | 3.43 | 0.998 | Ag 70% |
| 2 | 0.31 to 1.16 | 6.96 | 2.59 | 0.998 | Ag 77% |
| 3 | 0.50 to 1.92 | 3.53 | 2.70 | 0.996 | Ag 46% |
| 4 | 1.12 to 2.16 | 3.07 | 1.95 | 0.994 | Ag 48% |
| 5 | 1.28 to 2.31 | 2.16 | 1.25 | 0.993 | Ag 48% |
| 6 | 1.52 to 2.36 | 2.09 | 0.80 | 0.992 | Ag 46% |
| 7 | 1.72 to 2.50 | 1.85 | 0.62 | 0.990 | Ag 40% |
| 8 | 1.90 to 2.57 | 2.13 | 1.06 | 0.989 | Ag 34% |
| 9 | 2.09 to 2.78 | 1.50 | 0.64 | 0.987 | O 34% |
| 10 | 2.20 to 2.94 | 1.63 | 0.66 | 0.985 | O 37% |
| 11 | 2.30 to 3.07 | 1.56 | 0.62 | 0.984 | O 40% |
| 12 | 2.63 to 3.19 | 1.73 | 0.75 | 0.982 | O 46% |
| 13 | 2.75 to 3.27 | 1.61 | 0.78 | 0.980 | O 50% |
| 14 | 2.98 to 3.44 | 1.69 | 0.60 | 0.978 | O 51% |
| 15 | 3.06 to 3.55 | 1.75 | 0.58 | 0.976 | O 56% |
| 16 | 3.25 to 3.67 | 1.73 | 0.58 | 0.974 | O 57% |
| 17 | 3.41 to 3.80 | 1.63 | 0.54 | 0.972 | O 57% |
| 18 | 3.54 to 4.01 | 1.62 | 0.47 | 0.970 | O 57% |
| 19 | 3.74 to 4.16 | 1.61 | 0.51 | 0.968 | O 58% |
| 20 | 3.89 to 4.27 | 1.75 | 0.57 | 0.965 | O 57% |
| 21 | 4.04 to 4.38 | 2.00 | 0.68 | 0.963 | O 61% |
| 22 | 4.21 to 4.58 | 1.84 | 0.49 | 0.959 | O 63% |
| 23 | 4.36 to 4.78 | 2.26 | 0.64 | 0.957 | O 59% |
| 24 | 4.53 to 4.95 | 2.03 | 0.60 | 0.953 | O 58% |
| 25 | 4.61 to 5.12 | 1.97 | 0.44 | 0.950 | O 58% |
| 26 | 4.79 to 5.26 | 2.11 | 0.41 | 0.947 | O 59% |
| 27 | 4.96 to 5.45 | 2.13 | 0.28 | 0.944 | O 60% |
| 28 | 5.22 to 5.64 | 1.69 | 0.30 | 0.939 | O 60% |
| 29 | 5.51 to 5.82 | 1.97 | 0.31 | 0.934 | O 67% |
| 30 | 5.64 to 6.07 | 1.66 | 0.25 | 0.930 | O 64% |
| 31 | 5.86 to 6.27 | 1.32 | 0.29 | 0.924 | O 75% |
| 32 | 6.10 to 6.49 | 1.57 | 0.31 | 0.921 | O 81% |
| 33 | 6.18 to 6.60 | 1.52 | 0.27 | 0.917 | O 79% |
| 34 | 6.44 to 6.81 | 1.49 | 0.28 | 0.913 | O 77% |
| 35 | 6.73 to 7.19 | 1.55 | 0.31 | 0.902 | O 79% |
| 36 | 6.93 to 7.60 | 1.64 | 0.24 | 0.895 | O 84% |
| 37 | 9.55 to 9.71 | 0.06 | 0.04 | 0.824 | O 97% |
| 38 | 9.64 to 9.77 | 0.19 | 0.04 | 0.821 | O 98% |
| 39 | 9.91 to 10.22 | 0.05 | 0.06 | 0.811 | O 91% |
| 40 | 10.16 to 10.43 | 0.07 | 0.05 | 0.802 | O 90% |
| 41 | 10.31 to 10.72 | 0.11 | 0.09 | 0.794 | O 87% |
| 42 | 10.39 to 10.84 | 0.16 | 0.09 | 0.791 | O 87% |
| 43 | 10.60 to 10.93 | 0.11 | 0.06 | 0.784 | O 85% |
| 44 | 10.85 to 11.05 | 0.19 | 0.08 | 0.780 | O 86% |
| 45 | 10.93 to 11.12 | 0.21 | 0.10 | 0.777 | O 86% |
| 46 | 11.00 to 11.28 | 0.20 | 0.07 | 0.773 | O 85% |
| 47 | 11.19 to 11.42 | 0.21 | 0.06 | 0.767 | O 85% |
| 48 | 11.28 to 11.61 | 0.22 | 0.07 | 0.762 | O 85% |
| 49 | 11.75 to 11.90 | 0.42 | 0.05 | 0.749 | O 90% |
| 50 | 11.76 to 11.98 | 0.41 | 0.08 | 0.747 | O 92% |
| 51 | 11.91 to 12.11 | 0.42 | 0.06 | 0.742 | O 92% |
| 52 | 12.00 to 12.20 | 0.53 | 0.05 | 0.738 | O 90% |
| 53 | 12.10 to 12.51 | 0.45 | 0.06 | 0.732 | O 90% |
| 54 | 12.24 to 12.90 | 0.32 | 0.10 | 0.724 | O 88% |
| 55 | 13.51 to 13.67 | 0.27 | 0.02 | 0.685 | O 78% |
| 56 | 13.61 to 13.90 | 0.24 | 0.04 | 0.678 | O 78% |
| 57 | 24.56 to 24.96 | 0.42 | 0.02 | 0.312 | O 77% |
| 58 | 25.09 to 25.30 | 0.41 | 0.04 | 0.299 | O 70% |
| 59 | 25.22 to 25.57 | 0.39 | 0.04 | 0.295 | O 76% |
| 60 | 25.41 to 25.90 | 0.35 | 0.04 | 0.288 | O 80% |
| 61 | 25.70 to 26.08 | 0.31 | 0.06 | 0.281 | O 79% |
| 62 | 25.91 to 26.23 | 0.27 | 0.05 | 0.277 | O 79% |
| 63 | 26.09 to 26.38 | 0.17 | 0.07 | 0.273 | O 81% |
| 64 | 26.25 to 26.54 | 0.11 | 0.06 | 0.270 | O 84% |
| 65 | 26.47 to 26.74 | 0.11 | 0.06 | 0.265 | O 75% |
| 66 | 26.62 to 26.95 | 0.14 | 0.04 | 0.260 | O 76% |
| 67 | 26.77 to 27.21 | 0.16 | 0.05 | 0.255 | O 72% |
| 68 | 27.02 to 27.61 | 0.11 | 0.07 | 0.248 | O 72% |
| 69 | 27.43 to 28.07 | 0.00 | 0.06 | 0.240 | O 71% |
| 70 | 27.68 to 28.31 | 0.11 | 0.08 | 0.235 | O 70% |
| 71 | 27.98 to 28.86 | 0.08 | 0.04 | 0.222 | O 69% |
| 72 | 28.33 to 29.25 | 0.02 | 0.05 | 0.215 | O 68% |

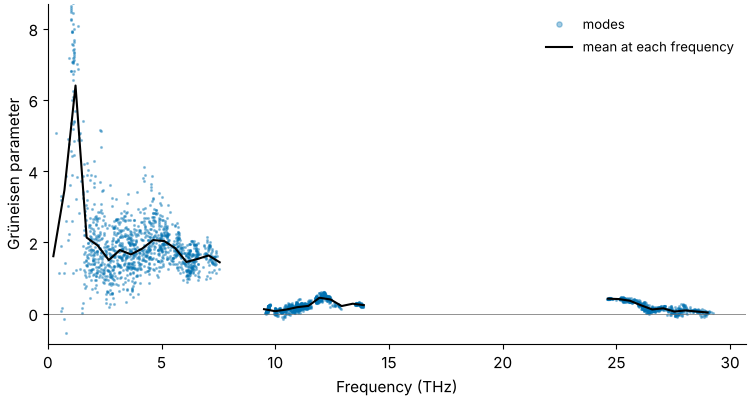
The volume Grüneisen parameters of 2,500 modes of S44 picked at random from the mesh, of which 16 lie outside the plot. A positive one softens as the crystal swells. Modes with a negative one hold 1.5% of the heat capacity at 300 K.

#### Expansion to first order

Warming at a fixed cell builds up a thermal pressure, positive in compression, whose slope with temperature is Σ c·γᵢ/V over the modes, where c is a mode's heat capacity. Letting the cell yield turns that into α = S·Σ c·γ/V. At 300 K, Cv = 2.2557 k per atom and V = 13.802 Å³ per atom, so Cv/V = 2.2564 MPa/K.

| Direction | γ, weighted by heat capacity | Thermal pressure's slope (MPa/K) | α (10⁻⁶/K) |
| --- | --- | --- | --- |
| xx | 2.027 | 4.574 | 46.10 |
| yy | 1.322 | 2.984 | 6.83 |
| zz | 0.974 | 2.199 | 17.08 |
| yz | −0.096 | −0.216 | 55.60 |
| xz | −0.186 | −0.420 | −46.94 |
| xy | −0.027 | −0.061 | −28.14 |

The first three add up to a volume coefficient of 70.0×10⁻⁶/K, and the shears are engineering strains. The tensor's principal values are −16.7, 16.2, 70.5×10⁻⁶/K. Zero-point motion alone swells the static cell by 0.82% in volume. The heat capacity at constant pressure adds T·V·α·C·α, which is 0.0834 k per atom at 300 K.

| T (K) | γ = αBV/Cv | α along a (10⁻⁶/K) | along b | along c | α volume | Volume over the static one (%) | Cp (J/(K mol of atoms)) |
| --- | --- | --- | --- | --- | --- | --- | --- |
| 30 | 3.142 | 14.61 | 1.26 | 4.04 | 19.58 | 0.847 | 2.395 |
| 40 | 2.768 | 19.94 | 1.49 | 6.09 | 27.05 | 0.870 | 3.762 |
| 50 | 2.555 | 24.43 | 1.79 | 8.07 | 33.69 | 0.901 | 5.083 |
| 75 | 2.249 | 32.22 | 2.72 | 11.88 | 46.06 | 1.002 | 7.931 |
| 100 | 2.042 | 36.77 | 3.48 | 14.33 | 53.76 | 1.127 | 10.233 |
| 125 | 1.888 | 39.59 | 3.99 | 15.97 | 58.69 | 1.268 | 12.124 |
| 150 | 1.773 | 41.46 | 4.31 | 17.11 | 62.03 | 1.419 | 13.684 |
| 200 | 1.615 | 43.74 | 4.70 | 18.57 | 66.12 | 1.741 | 16.113 |
| 250 | 1.508 | 45.04 | 4.93 | 19.43 | 68.49 | 2.078 | 17.967 |
| 300 | 1.431 | 45.85 | 5.09 | 19.99 | 70.01 | 2.424 | 19.449 |
| 350 | 1.374 | 46.40 | 5.22 | 20.37 | 71.06 | 2.777 | 20.651 |
| 400 | 1.332 | 46.78 | 5.31 | 20.64 | 71.80 | 3.134 | 21.633 |
| 450 | 1.300 | 47.07 | 5.39 | 20.84 | 72.36 | 3.495 | 22.442 |

Under 30 K the mesh is too coarse for the few modes that count. By 500 K the strain from warming has passed 1.7% in the mean or 3% in one direction, and a theory of first order gives no value.

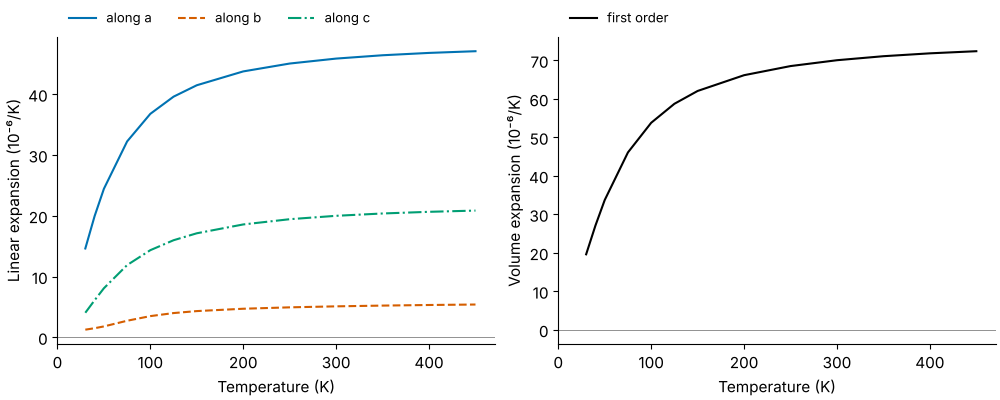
The coefficients of thermal expansion of S44, along the conventional cell's axes to first order (left) and of its volume (right). The first-order curves end before the strain from warming passes 1.7% in the mean or 3% in one direction.

#### The quasi-harmonic approximation over volume

At each of these volumes the cell's shape and the atoms were relaxed in the static potential, and the phonons were calculated again. Energies are in meV per atom, the static one being measured from the static minimum.

| Change (%) | Volume (Å³/atom) | Static energy | Static pressure (GPa) | Lowest mode (THz) | Mean (THz) | Phonons' free energy at 0 K | 300 K | 600 K | 900 K | In the fit |
| --- | --- | --- | --- | --- | --- | --- | --- | --- | --- | --- |
| −3.5 | 13.319 | −0.37 | −1.040 | 0.27 | 10.974 | 68.07 | 29.62 | −70.33 | −206.51 | no |
| −2.0 | 13.526 | 0.77 | 0.847 | 0.25 | 11.142 | 69.12 | 31.78 | −66.33 | −200.62 | no |
| −1.0 | 13.664 | 0.20 | 0.462 | 0.27 | 11.098 | 68.85 | 31.12 | −67.58 | −202.46 | no |
| 0.0 | 13.802 | 0.00 | 0.000 | 0.27 | 11.049 | 68.54 | 30.30 | −69.10 | −204.71 | no |
| 1.0 | 13.940 | 0.20 | −0.448 | 0.24 | 10.997 | 68.22 | 29.30 | −71.01 | −207.54 | no |
| 2.0 | 14.078 | 0.52 | −0.024 | 0.19 | 10.993 | 68.20 | 29.26 | −71.07 | −207.64 | no |
| 3.5 | 14.285 | 0.78 | −0.450 | 0.28 | 10.960 | 67.99 | 29.30 | −70.90 | −207.35 | no |
| 5.0 | 14.492 | 1.77 | −1.073 | 0.28 | 10.890 | 67.56 | 28.18 | −72.99 | −210.43 | no |
| 7.0 | 14.768 | 4.30 | −1.850 | 0.29 | 10.808 | 67.05 | 26.87 | −75.41 | −214.01 | no |
| 9.5 | 15.113 | 9.21 | −2.702 | 0.28 | 10.728 | 66.55 | 25.83 | −77.31 | −216.80 | no |

Modes that are imaginary or under 0.1 THz are left out of the sums, and take their entropy with them. So the fit uses the longest run of volumes round the static one in which a real lowest mode keeps a third of its frequency, the share that is left out changes by under 0.05%, the cell relaxed, and the results lie on smooth curves.

Fewer than five volumes remain, or the least free energy lies outside them even at 0 K, so this route gives no value.

#### Error bars

The first-order calculation was repeated with a supercell of 1248 atoms, a mesh of 6×6×6 and strains of ±1.0%. Its lowest mode is 0.36 THz. At 300 K the two runs give the following.

| Run | α along a (10⁻⁶/K) | along b | along c | α volume | γ = αBV/Cv | Static B (GPa) | Cp (J/(K mol of atoms)) | Entropy (J/(K mol of atoms)) |
| --- | --- | --- | --- | --- | --- | --- | --- | --- |
| Main | 45.85 | 5.09 | 19.99 | 70.01 | 1.43 | 46.12 | 19.45 | 24.12 |
| Repeated | 41.27 | 4.27 | 21.13 | 65.83 | 1.32 | 45.37 | 19.33 | 24.12 |

| Value | Source | Arithmetic | Change |
| --- | --- | --- | --- |
| Volume expansion, first order (10⁻⁶/K) | supercell, mesh and strain | 65.83 − 70.01 | −4.18 |
| Grüneisen parameter, αBV/Cv | supercell, mesh and strain | 1.32 − 1.43 | −0.11 |
| Cp (J/(K mol of atoms)) | supercell, mesh and strain | 19.33 − 19.45 | −0.12 |
| Cp (J/(K mol of atoms)) | the expansion's bar | 2 × 4.18/103.35 × 0.69, which is Cp − Cv; 103.35 is the sum of the principal expansions without their signs | 0.06 |
| Vibrational entropy (J/(K mol of atoms)) | supercell, mesh and strain | 24.12 − 24.12 | 0.00 |
| Static bulk modulus (GPa) | supercell, mesh and strain | 45.37 − 46.12 | −0.75 |

A value's bar is the root of the sum of the squares of its changes, and at least one in the last place that is printed.

### The polymorph's values

| At 300 K | Value | Error bar | The bar covers |
| --- | --- | --- | --- |
| Volume expansion, first order (10⁻⁶/K) | 70.0 | ±4.2 | supercell, mesh and strain |
| Grüneisen parameter, αBV/Cv | 1.43 | ±0.11 | supercell, mesh and strain |
| Cp (J/(K mol of atoms)) | 19.45 | ±0.13 | supercell, mesh and strain; the expansion's bar |
| Vibrational entropy (J/(K mol of atoms)) | 24.12 | ±0.01 | supercell, mesh and strain |
| Static bulk modulus (GPa) | 46.1 | ±0.8 | supercell, mesh and strain |
| Cp (J/(g K)) | 0.486 | ±0.003 | supercell, mesh and strain; the expansion's bar |
| Debye temperature of the hot limit, from the mean square frequency (K) | 884 | not calculated | nothing |

The linear expansion of S44 at 300 K, to first order and in 10⁻⁶/K, is:

| Run | Along a | Along b | Along c | Least principal value | Middle | Greatest |
| --- | --- | --- | --- | --- | --- | --- |
| Main | 45.9 | 5.1 | 20.0 | −16.7 | 16.2 | 70.5 |
| Repeated with other settings | 41.3 | 4.3 | 21.1 | −16.9 | 14.5 | 68.2 |

As a test, six supercells were drawn from the harmonic phonons' own distribution of displacements, with zero-point motion. This is the rms force that the harmonic constants miss in them, as a share of the whole, at the first of 100, 300 and 600 K where it passes 40%. The test's supercell is smaller than the phonons', and has harmonic constants of its own. A large share need not shift an element's mean frequency much.

| T (K) | All atoms of S44 | O | Cr | Ag | Ce |
| --- | --- | --- | --- | --- | --- |
| 300 | 24% | 27% | 21% | 44% | 29% |

No bar covers anharmonicity beyond the quasi-harmonic level or the functional's error. For S44 the route over volume gave too little to compare with, so the expansion's bar lacks the two theories' difference, which may be its largest part. For these phonons DFT's structure of S44 was relaxed afresh in the learned potential, which changed it by −0.9% in volume and up to 0.57 Å in an atom's place. The phonons are those of the result, which can differ from the search's structure too. The potential has no spins, so magnetic order, its heat capacity and its coupling to the lattice are left out. For Ag in S44 44% of the rms force isn't harmonic at 300 K, so that element's motion is rough from there. No separate long-range electric term is added to the phonons, so the splitting of longitudinal from transverse optical modes is missing at Γ and rough near it. Values above room temperature assume that the phase survives.

## Inelastic neutron scattering of polymorph S44

The phonons here are calculated in the learned interatomic potential that was used for the structure search.

A neutron that creates a phonon loses that phonon's energy, so the scattering at each momentum transfer Q maps the spectrum. For one mode of angular frequency ω and eigenvector e, the strength is |Σ b·exp(−Q·U·Q/2)·(Q·e)/√m|²·(n + 1)·ħ/(2ω). Σ runs over the primitive cell's N atoms, b is the natural element's coherent scattering length in pymatgen's table, U the atom's mean square displacement, m its mass and n the mode's occupation. The dynamical matrix is taken at Q with the atoms' positions in its phases, so e already holds the phase factor through which the atoms interfere. S(Q, E) is the sum of the strengths in an energy bin, averaged over the directions of Q, and divided by N and by the bin's width. Modes under 0.1 THz are left out.

### Polymorph S44

The phonons are the learned potential's, from a supercell of 2760 atoms. In each of 40 shells of Q, 0.25 1/Å thick, 100 vectors were drawn at random. The table gives S(Q, E) in thousandths of fm² per meV and atom, averaged over ranges of Q in 1/Å. Empty rows are skipped. Below the optical modes the scattering comes from few of the vectors, and is the least sure. Warming fills the low modes, but its thermal factor also weakens every one-phonon line, so the warm spectrum can lie under the cold one at high energies.

| Energy (meV) | 20 K, Q 0 to 2 | 20 K, Q 2 to 4 | 20 K, Q 4 to 6 | 20 K, Q 6 to 8 | 20 K, Q 8 to 10 | 300 K, Q 2 to 10 |
| --- | --- | --- | --- | --- | --- | --- |
| 0.0 to 2.6 | 0.2 | 15.5 | 9.3 | 29.2 | 36.6 | 127.1 |
| 2.6 to 5.2 | 2.8 | 31.3 | 83.4 | 129.7 | 199.9 | 289.8 |
| 5.2 to 7.9 | 1.5 | 23.9 | 68.9 | 111.3 | 165.4 | 206.6 |
| 7.9 to 10.5 | 2.0 | 30.1 | 86.1 | 130.1 | 200.5 | 196.0 |
| 10.5 to 13.1 | 3.0 | 38.0 | 105.9 | 165.1 | 226.9 | 192.6 |
| 13.1 to 15.7 | 3.3 | 39.5 | 106.8 | 178.0 | 234.7 | 173.2 |
| 15.7 to 18.3 | 3.3 | 29.7 | 81.4 | 128.3 | 197.3 | 120.5 |
| 18.3 to 21.0 | 3.4 | 25.1 | 67.8 | 110.7 | 170.8 | 94.1 |
| 21.0 to 23.6 | 2.6 | 18.0 | 51.3 | 87.6 | 123.5 | 66.6 |
| 23.6 to 26.2 | 2.2 | 20.9 | 60.0 | 98.1 | 136.6 | 71.8 |
| 26.2 to 28.8 | 1.9 | 13.9 | 35.7 | 63.8 | 91.3 | 44.3 |
| 28.8 to 31.5 | 1.3 | 9.4 | 24.3 | 40.9 | 58.5 | 27.7 |
| 31.5 to 34.1 | 0.0 | 0.0 | 0.0 | 0.0 | 0.0 | 0.0 |
| 39.3 to 41.9 | 2.0 | 14.2 | 34.8 | 63.8 | 86.4 | 31.5 |
| 41.9 to 44.6 | 2.4 | 13.2 | 35.8 | 60.3 | 88.6 | 32.0 |
| 44.6 to 47.2 | 3.7 | 18.1 | 49.3 | 85.8 | 125.5 | 44.6 |
| 47.2 to 49.8 | 2.7 | 13.7 | 34.8 | 60.1 | 89.7 | 32.9 |
| 49.8 to 52.4 | 2.2 | 10.7 | 25.6 | 43.8 | 68.7 | 24.4 |
| 52.4 to 55.0 | 0.1 | 0.8 | 1.8 | 3.1 | 4.2 | 1.6 |
| 55.0 to 57.7 | 1.1 | 5.8 | 15.2 | 26.5 | 39.7 | 13.9 |
| 99.6 to 102.2 | 0.2 | 0.9 | 2.5 | 4.5 | 6.1 | 2.2 |
| 102.2 to 104.8 | 0.4 | 3.1 | 6.8 | 14.2 | 20.0 | 6.9 |
| 104.8 to 107.5 | 0.7 | 3.8 | 8.6 | 17.6 | 24.0 | 8.4 |
| 107.5 to 110.1 | 1.3 | 6.4 | 14.7 | 29.0 | 41.3 | 13.9 |
| 110.1 to 112.7 | 0.6 | 3.9 | 8.9 | 16.6 | 22.7 | 7.9 |
| 112.7 to 115.3 | 0.5 | 3.6 | 6.6 | 13.8 | 18.9 | 6.5 |
| 115.3 to 118.0 | 0.2 | 1.8 | 3.5 | 6.8 | 9.6 | 3.3 |
| 118.0 to 120.6 | 0.3 | 2.2 | 4.5 | 8.6 | 11.3 | 4.0 |
| 120.6 to 123.2 | 0.0 | 0.1 | 0.2 | 0.4 | 0.7 | 0.2 |

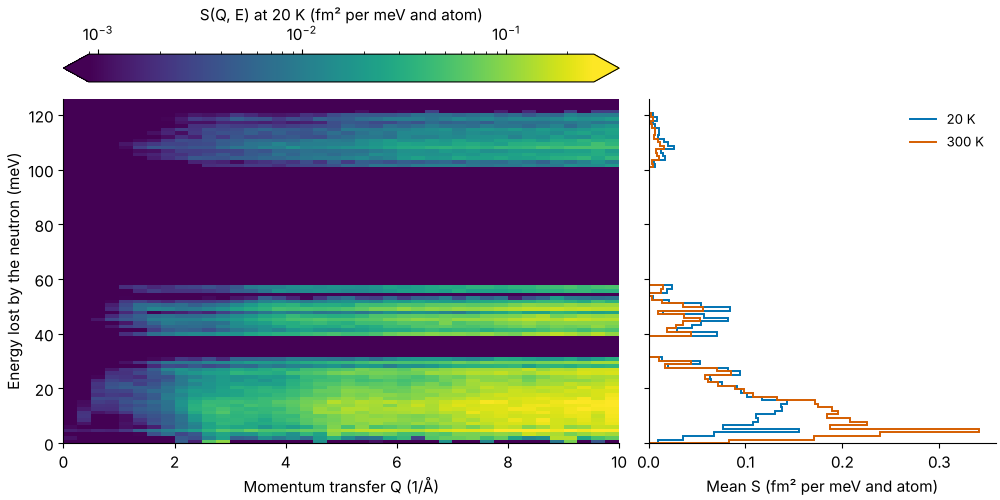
The coherent one-phonon scattering by a powder of S44 at 20 K (left, on a logarithmic scale), and its mean over Q from 2 to 10 1/Å at two temperatures (right). The speckle comes from sampling 100 vectors in each shell of Q.

These are the peaks of the mean spectrum at 20 K. A peak is a bin, 1.31 meV wide, that stands over three combined standard errors above the dip between it and any higher one. The search starts after the first bin that lies wholly above 0.1 THz, and at most the ten highest are listed.

| Energy (meV) | THz | S (fm² per meV and atom) | Standard error of S over ten batches of directions |
| --- | --- | --- | --- |
| 4.6 | 1.11 | 0.1550 | ±0.0044 |
| 15.1 | 3.64 | 0.1425 | ±0.0034 |
| 25.6 | 6.18 | 0.0942 | ±0.0024 |
| 29.5 | 7.13 | 0.0528 | ±0.0014 |
| 40.0 | 9.67 | 0.0701 | ±0.0018 |
| 45.2 | 10.93 | 0.0824 | ±0.0014 |
| 49.1 | 11.88 | 0.0842 | ±0.0012 |
| 57.0 | 13.78 | 0.0240 | ±0.0006 |
| 104.2 | 25.19 | 0.0169 | ±0.0004 |
| 108.1 | 26.14 | 0.0261 | ±0.0005 |

### Limits

As a test, six supercells were drawn from the harmonic phonons' own distribution of displacements, with zero-point motion. This is the rms force that the harmonic constants miss in them, as a share of the whole, at the first of 100, 300 and 600 K where it passes 40%. The test's supercell is smaller than the phonons', and has harmonic constants of its own. A large share need not shift an element's mean frequency much.

| T (K) | All atoms of S44 | O | Cr | Ag | Ce |
| --- | --- | --- | --- | --- | --- |
| 300 | 24% | 27% | 21% | 44% | 29% |

The bars cover the sampling alone. Incoherent scattering, absorption, scattering by several phonons and the modes' widths are left out, as is which Q and E an instrument can reach. For these phonons DFT's structure of S44 was relaxed afresh in the learned potential, which changed it by −0.9% in volume and up to 0.57 Å in an atom's place. The phonons are those of the result, which can differ from the search's structure too. For Ag in S44 44% of the rms force isn't harmonic at 300 K, so that element's motion is rough from there. No separate long-range electric term is added to the phonons, so the splitting of longitudinal from transverse optical modes is missing at Γ and rough near it. The potential has no spins, and magnetic scattering is left out.

## Powder patterns and thermal motion of polymorph S44

DFT here is VASP in r²SCAN+rVV10.

The phonons here are calculated in the learned interatomic potential that was used for the structure search.

A powder pattern is how a laboratory would recognise the phase. The lines' places follow from the cell by Bragg's law, λ = 2d sin θ, and their strengths from the structure factor F = Σ f·exp(−2π² g·U·g)·exp(2πi g·r), summed over the atoms. Here g is the reciprocal vector of length 1/d, r an atom's place, U its tensor of mean square displacements, and f its scattering strength. For X-rays f starts at the atomic number and falls with sin θ/λ, and for neutrons it's a fixed length, which doesn't grow with the atomic number. Both come from standard tables for neutral, natural atoms. The wavelength is set to λ = 1.5406 Å (copper Kα₁) throughout.

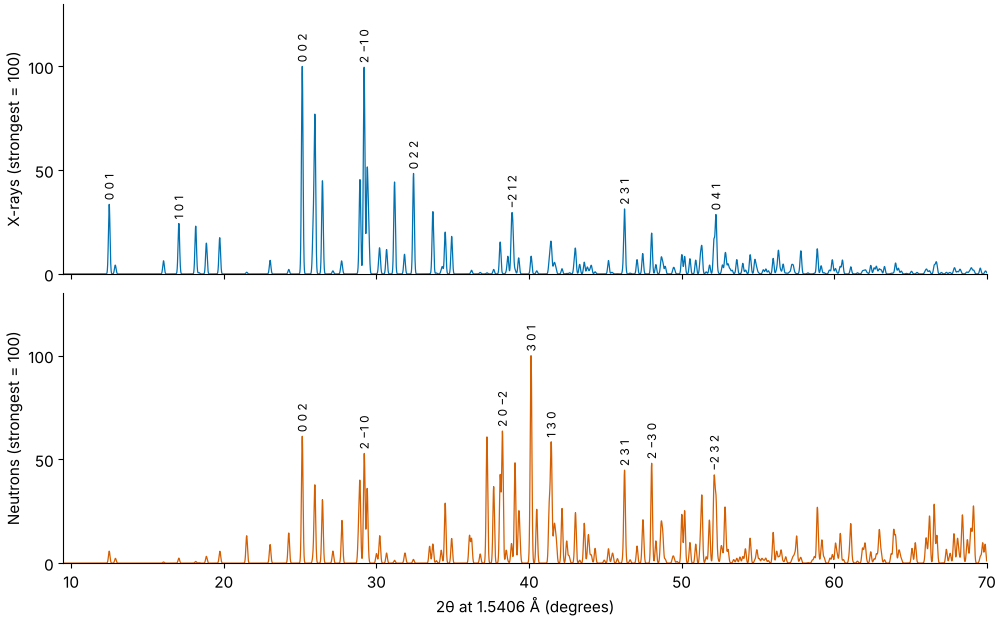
The calculated powder pattern of S44, for X-rays (top) and neutrons (bottom). Lines are given a full width of 0.12°, and some strong peaks are labelled, in the conventional cell of S44, by the reflection that adds the most at their top.

### Polymorph S44

DFT's static cell, in P-1, has a = 6.800, b = 6.988 and c = 7.214 Å, with α = 79.1°, β = 83.1° and γ = 87.7°. The thermal strain comes from the learned potential's phonons in twelve strained cells. To first order it is the elastic compliance times Σ E·γ/V, where E is a mode's energy with its zero-point part, γ its Grüneisen tensor and V the volume. At 300 K that gives 1.53%, 0.21% and 0.72% along a, b and c. The cell then has a = 6.906, b = 7.005 and c = 7.268 Å, with α = 78.2°, β = 84.0° and γ = 88.1°, which is 2.4% larger in volume. The fractional coordinates are left as DFT's.

#### Thermal motion

An atom of mass m has U = Σ E·e·e*/(m·ω²), averaged over the mesh's wave vectors and summed over the branches, where E is a mode's energy with its zero-point part and e the atom's part of its eigenvector. These come from the learned potential's harmonic phonons, on a mesh of 10×8×8. A finite mesh misses a little of the longest waves' motion. At 300 K the distinct sites have the following, in Å², with B = 8π²U for the mean.

| Element and Wyckoff letter | x | y | z | Least U | Middle | Greatest | Mean U | B |
| --- | --- | --- | --- | --- | --- | --- | --- | --- |
| O i | 0.4424 | 0.4144 | 0.6845 | 0.0094 | 0.0149 | 0.0222 | 0.0155 | 1.22 |
| O i | 0.3343 | 0.3810 | 0.0803 | 0.0087 | 0.0128 | 0.0202 | 0.0139 | 1.10 |
| O i | 0.9991 | 0.1466 | 0.1557 | 0.0091 | 0.0136 | 0.0225 | 0.0151 | 1.19 |
| O i | 0.8154 | 0.7633 | 0.5584 | 0.0099 | 0.0199 | 0.0259 | 0.0186 | 1.46 |
| O i | 0.6904 | 0.1946 | 0.4960 | 0.0092 | 0.0158 | 0.0223 | 0.0158 | 1.24 |
| O i | 0.7284 | 0.2138 | 0.8586 | 0.0095 | 0.0161 | 0.0194 | 0.0150 | 1.19 |
| O i | 0.0398 | 0.5056 | 0.7771 | 0.0100 | 0.0133 | 0.0283 | 0.0172 | 1.36 |
| O i | 0.4190 | 0.0235 | 0.7802 | 0.0082 | 0.0204 | 0.0233 | 0.0173 | 1.37 |
| Cr i | 0.1270 | 0.3124 | 0.2306 | 0.0063 | 0.0089 | 0.0120 | 0.0091 | 0.72 |
| Cr i | 0.4313 | 0.7900 | 0.2971 | 0.0071 | 0.0078 | 0.0102 | 0.0083 | 0.66 |
| Ag i | 0.0724 | 0.1786 | 0.7666 | 0.0134 | 0.0156 | 0.0499 | 0.0263 | 2.08 |
| Ce i | 0.3263 | 0.6840 | 0.8343 | 0.0071 | 0.0080 | 0.0099 | 0.0083 | 0.66 |

| T (K) | Mean U of O | Mean U of Cr | Mean U of Ag | Mean U of Ce |
| --- | --- | --- | --- | --- |
| 0 | 0.0045 | 0.0017 | 0.0028 | 0.0013 |
| 100 | 0.0069 | 0.0034 | 0.0091 | 0.0030 |
| 200 | 0.0113 | 0.0060 | 0.0177 | 0.0056 |
| 300 | 0.0160 | 0.0087 | 0.0263 | 0.0083 |
| 400 | 0.0210 | 0.0115 | 0.0350 | 0.0110 |
| 600 | 0.0309 | 0.0171 | 0.0525 | 0.0165 |
| 900 | 0.0461 | 0.0255 | 0.0787 | 0.0247 |

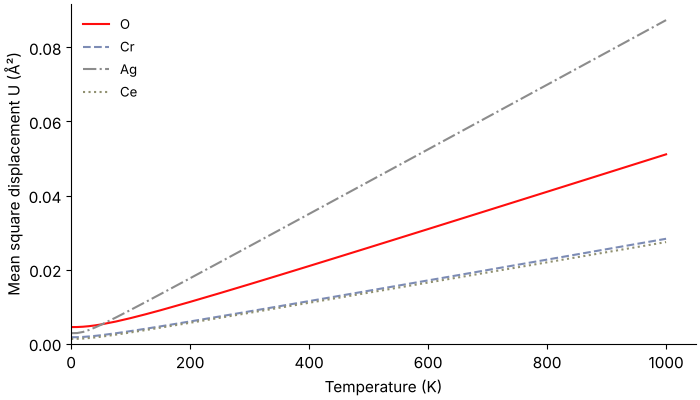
The harmonic mean square displacement along one direction in S44, averaged over directions and over each element's atoms. What remains at 0 K is zero-point motion.

#### The strongest X-ray line, worked through

For 0 0 2, d = 3.5389 Å, so 2θ = 25.14° and sin θ/λ = 0.1413 per Å. Each element's sum is over its atoms in the calculated cell of 24, and holds their phases and thermal factors.

| Element | f (electrons) | Sum, real part | Imaginary part |
| --- | --- | --- | --- |
| O | 6.62 | −1.596 | 0.000 |
| Cr | 20.33 | −3.546 | 0.000 |
| Ag | 41.67 | −1.819 | 0.000 |
| Ce | 50.16 | −0.964 | 0.000 |

Adding f times each sum gives |F| = 206.8 electrons. The line's strength is |F|² times the number of equivalent reflections, 2, times the Lorentz and polarisation factor (1 + cos²2θ)/(sin²θ·cos θ) = 39.3. Neutrons have the same form without the factor 1 + cos²2θ.

#### Lines

From 2θ = 3.1° to 70°, 255 distinct reflections reach 1% of the strongest for X-rays or for neutrons. These are the 150 strongest. Reflections that overlap are listed apart.

| h k l | d (Å) | 2θ (°) | Equivalents | X-ray F (electrons) | X-ray strength (strongest = 100) | Neutron F (fm) | Neutron strength (strongest = 100) |
| --- | --- | --- | --- | --- | --- | --- | --- |
| 0 0 1 | 7.0778 | 12.50 | 2 | 58.3 | 33.5 | 5.8 | 8.6 |
| 0 1 1 | 5.5160 | 16.06 | 2 | 32.7 | 6.3 | 2.3 | 0.8 |
| 1 0 1 | 5.1937 | 17.06 | 2 | 68.2 | 24.3 | 5.1 | 3.6 |
| 1 1 0 | 4.8801 | 18.16 | 2 | 70.8 | 23.0 | 3.1 | 1.2 |
| 1 0 −1 | 4.7008 | 18.86 | 2 | 59.1 | 14.8 | 6.6 | 4.9 |
| 1 1 1 | 4.4952 | 19.73 | 2 | 64.6 | 16.2 | 5.7 | 3.3 |
| 0 1 −1 | 4.4896 | 19.76 | 2 | 19.3 | 1.4 | 7.3 | 5.5 |
| −1 1 1 | 4.1293 | 21.50 | 2 | 15.9 | 0.8 | 15.0 | 19.7 |
| 1 −1 1 | 3.8573 | 23.04 | 2 | 48.3 | 6.6 | 13.2 | 13.3 |
| 1 1 −1 | 3.6658 | 24.26 | 2 | 29.3 | 2.2 | 17.7 | 21.6 |
| 0 0 2 | 3.5389 | 25.14 | 2 | 206.8 | 100.0 | 37.6 | 91.2 |
| 0 1 2 | 3.4426 | 25.86 | 2 | 96.4 | 20.5 | 8.4 | 4.3 |
| 0 2 0 | 3.4278 | 25.97 | 2 | 184.6 | 74.4 | 29.4 | 52.3 |
| 0 2 1 | 3.3648 | 26.47 | 2 | 146.3 | 44.9 | 27.9 | 45.7 |
| 1 0 2 | 3.2815 | 27.15 | 2 | 27.2 | 1.5 | 12.5 | 8.7 |
| 1 1 2 | 3.2123 | 27.75 | 2 | 40.1 | 3.0 | 24.0 | 30.7 |
| 1 2 1 | 3.0941 | 28.83 | 2 | 21.8 | 0.8 | 19.8 | 19.6 |
| 2 1 0 | 3.0845 | 28.92 | 2 | 155.0 | 41.8 | 32.7 | 52.9 |
| 2 −1 0 | 3.0562 | 29.20 | 2 | 240.4 | 98.4 | 33.3 | 53.7 |
| 1 −2 0 | 3.0530 | 29.23 | 2 | 29.7 | 1.5 | 24.3 | 28.6 |
| 2 1 1 | 3.0357 | 29.40 | 2 | 169.1 | 48.0 | 33.4 | 53.4 |
| 1 0 −2 | 3.0257 | 29.50 | 2 | 111.8 | 20.8 | 4.6 | 1.0 |
| 2 0 −1 | 2.9755 | 30.01 | 2 | 3.7 | 0.0 | 12.2 | 6.9 |
| −1 1 2 | 2.9585 | 30.18 | 2 | 64.5 | 6.6 | 9.7 | 4.3 |
| −1 2 1 | 2.9540 | 30.23 | 2 | 68.3 | 7.4 | 19.2 | 16.7 |
| 0 1 −2 | 2.9127 | 30.67 | 2 | 87.5 | 11.7 | 12.8 | 7.3 |
| 0 2 −1 | 2.8652 | 31.19 | 2 | 173.1 | 44.3 | 6.9 | 2.0 |
| −2 1 1 | 2.8079 | 31.84 | 2 | 81.8 | 9.5 | 8.6 | 3.1 |
| 1 −1 2 | 2.7589 | 32.43 | 2 | 80.5 | 8.8 | 6.9 | 1.9 |
| 0 2 2 | 2.7580 | 32.44 | 2 | 171.1 | 39.8 | 4.4 | 0.8 |
| 1 −2 1 | 2.6735 | 33.49 | 2 | 7.8 | 0.1 | 18.0 | 12.1 |
| 2 1 −1 | 2.6573 | 33.70 | 2 | 155.1 | 30.1 | 19.3 | 13.8 |
| 1 2 −1 | 2.6160 | 34.25 | 2 | 31.5 | 1.2 | 16.0 | 9.2 |
| 2 0 2 | 2.5969 | 34.51 | 2 | 130.2 | 20.1 | 34.8 | 43.1 |
| 2 1 2 | 2.5663 | 34.93 | 2 | 125.1 | 18.1 | 22.6 | 17.7 |
| −1 2 2 | 2.4858 | 36.10 | 2 | 7.0 | 0.1 | 24.4 | 19.5 |
| 2 2 1 | 2.4770 | 36.24 | 2 | 40.7 | 1.8 | 23.0 | 17.2 |
| 2 2 0 | 2.4401 | 36.80 | 2 | 26.4 | 0.7 | 14.4 | 6.6 |
| 2 −2 0 | 2.4121 | 37.25 | 2 | 23.1 | 0.5 | 54.2 | 90.8 |
| 0 1 3 | 2.3849 | 37.69 | 2 | 47.1 | 2.2 | 42.7 | 55.1 |
| 0 0 3 | 2.3593 | 38.11 | 2 | 126.8 | 15.4 | 45.9 | 62.4 |
| 2 0 −2 | 2.3504 | 38.26 | 2 | 14.2 | 0.2 | 56.6 | 94.1 |
| −2 2 1 | 2.3359 | 38.51 | 2 | 27.2 | 0.7 | 17.8 | 9.2 |
| 1 1 3 | 2.3297 | 38.62 | 2 | 95.3 | 8.4 | 6.5 | 1.2 |
| 0 3 1 | 2.3166 | 38.84 | 2 | 53.8 | 2.6 | 14.5 | 6.0 |
| −2 1 2 | 2.3154 | 38.86 | 2 | 147.9 | 20.0 | 17.1 | 8.4 |
| 2 −1 2 | 2.3107 | 38.95 | 2 | 143.6 | 18.8 | 1.5 | 0.1 |
| 1 0 3 | 2.3028 | 39.09 | 2 | 46.5 | 1.9 | 50.5 | 72.1 |
| 3 0 0 | 2.2893 | 39.33 | 2 | 93.2 | 7.7 | 33.4 | 31.3 |
| 0 3 0 | 2.2852 | 39.40 | 2 | 1.8 | 0.0 | 23.1 | 14.9 |
| 2 2 2 | 2.2476 | 40.09 | 2 | 13.9 | 0.2 | 25.6 | 17.7 |
| 0 2 −2 | 2.2448 | 40.14 | 2 | 8.0 | 0.1 | 38.3 | 39.5 |
| 3 0 1 | 2.2445 | 40.14 | 2 | 99.4 | 8.4 | 60.9 | 100.0 |
| 1 3 1 | 2.2251 | 40.51 | 2 | 42.0 | 1.5 | 38.2 | 38.7 |
| −1 1 3 | 2.1833 | 41.32 | 2 | 50.9 | 2.1 | 29.6 | 22.4 |
| 3 1 1 | 2.1825 | 41.33 | 2 | 64.1 | 3.3 | 23.5 | 14.2 |
| 3 1 0 | 2.1790 | 41.41 | 2 | 98.7 | 7.7 | 29.1 | 21.7 |
| 1 3 0 | 2.1758 | 41.47 | 2 | 115.5 | 10.6 | 54.0 | 74.3 |
| 2 2 −1 | 2.1675 | 41.63 | 2 | 41.7 | 1.4 | 18.8 | 8.9 |
| −1 3 1 | 2.1663 | 41.66 | 2 | 52.6 | 2.2 | 18.6 | 8.7 |
| 3 −1 0 | 2.1639 | 41.71 | 2 | 52.8 | 2.2 | 22.3 | 12.5 |
| 1 −3 0 | 2.1609 | 41.77 | 2 | 47.8 | 1.8 | 16.1 | 6.5 |
| 0 2 3 | 2.1590 | 41.81 | 2 | 3.5 | 0.0 | 18.9 | 9.0 |
| 2 1 −2 | 2.1415 | 42.16 | 2 | 57.4 | 2.5 | 39.9 | 39.3 |
| 0 3 2 | 2.1267 | 42.47 | 2 | 18.2 | 0.2 | 25.5 | 15.8 |
| 1 2 −2 | 2.0996 | 43.05 | 2 | 122.6 | 10.9 | 38.8 | 36.0 |
| 1 3 2 | 2.0732 | 43.62 | 2 | 89.5 | 5.7 | 35.1 | 28.7 |
| 1 −1 3 | 2.0608 | 43.90 | 2 | 36.2 | 0.9 | 28.6 | 18.8 |
| 2 0 3 | 2.0416 | 44.33 | 2 | 38.8 | 1.0 | 21.7 | 10.6 |
| −1 2 3 | 2.0041 | 45.21 | 2 | 97.9 | 6.2 | 21.1 | 9.7 |
| −1 3 2 | 1.9922 | 45.49 | 2 | 20.6 | 0.3 | 16.6 | 5.9 |
| 2 3 1 | 1.9611 | 46.26 | 2 | 213.4 | 28.2 | 50.9 | 54.5 |
| 1 3 −1 | 1.9597 | 46.29 | 2 | 75.9 | 3.6 | 26.3 | 14.5 |
| 2 −2 2 | 1.9286 | 47.08 | 2 | 107.8 | 6.9 | 24.5 | 12.3 |
| 2 2 3 | 1.9145 | 47.45 | 2 | 119.3 | 8.3 | 32.5 | 21.3 |
| 2 3 0 | 1.9126 | 47.50 | 2 | 11.5 | 0.1 | 25.6 | 13.2 |
| 2 −3 0 | 1.8924 | 48.04 | 2 | 184.8 | 19.4 | 60.3 | 71.7 |
| −2 3 1 | 1.8822 | 48.32 | 2 | 89.6 | 4.5 | 28.6 | 16.0 |
| 3 −1 2 | 1.8712 | 48.62 | 2 | 35.4 | 0.7 | 18.7 | 6.7 |
| −2 1 3 | 1.8694 | 48.67 | 2 | 110.5 | 6.7 | 32.7 | 20.6 |
| 2 −1 3 | 1.8657 | 48.77 | 2 | 92.7 | 4.7 | 30.3 | 17.6 |
| −3 1 2 | 1.8221 | 50.02 | 2 | 134.1 | 9.3 | 43.6 | 35.0 |
| 1 3 3 | 1.8159 | 50.20 | 2 | 118.1 | 7.2 | 44.5 | 36.3 |
| 0 1 4 | 1.8043 | 50.55 | 2 | 120.4 | 7.3 | 28.6 | 14.8 |
| 1 1 4 | 1.7917 | 50.93 | 2 | 115.6 | 6.7 | 27.7 | 13.7 |
| 0 2 −3 | 1.7818 | 51.23 | 2 | 126.0 | 7.8 | 28.7 | 14.5 |
| 2 −3 1 | 1.7786 | 51.33 | 2 | 158.6 | 12.3 | 51.4 | 46.6 |
| 0 3 −2 | 1.7634 | 51.80 | 2 | 1.7 | 0.0 | 27.9 | 13.5 |
| 3 2 −1 | 1.7624 | 51.84 | 2 | 94.5 | 4.3 | 33.2 | 19.1 |
| 1 −2 3 | 1.7544 | 52.09 | 2 | 1.4 | 0.0 | 18.2 | 5.7 |
| −2 3 2 | 1.7535 | 52.12 | 2 | 177.1 | 14.8 | 46.2 | 36.7 |
| −2 2 3 | 1.7518 | 52.17 | 2 | 60.5 | 1.7 | 41.2 | 29.1 |
| 2 3 −1 | 1.7497 | 52.24 | 2 | 147.2 | 10.2 | 11.4 | 2.2 |
| 0 4 1 | 1.7490 | 52.26 | 2 | 197.1 | 18.2 | 47.6 | 38.9 |
| −1 3 3 | 1.7388 | 52.59 | 2 | 19.8 | 0.2 | 25.1 | 10.7 |
| 3 1 −2 | 1.7361 | 52.68 | 2 | 96.2 | 4.3 | 19.7 | 6.6 |
| 3 0 3 | 1.7312 | 52.84 | 2 | 118.4 | 6.4 | 46.0 | 35.6 |
| 2 1 −3 | 1.7292 | 52.91 | 2 | 118.3 | 6.4 | 24.4 | 10.0 |
| 1 −3 2 | 1.7250 | 53.04 | 2 | 101.0 | 4.6 | 24.1 | 9.7 |
| 4 0 1 | 1.7079 | 53.62 | 2 | 124.7 | 6.9 | 14.4 | 3.4 |
| 1 3 −2 | 1.6915 | 54.18 | 2 | 31.1 | 0.4 | 24.0 | 9.3 |
| 2 3 3 | 1.6828 | 54.48 | 2 | 118.3 | 6.0 | 30.6 | 15.0 |
| 1 0 −4 | 1.6738 | 54.80 | 2 | 126.4 | 6.7 | 11.7 | 2.2 |
| 4 1 0 | 1.6701 | 54.93 | 2 | 21.6 | 0.2 | 21.6 | 7.4 |
| 2 0 4 | 1.6407 | 56.00 | 2 | 136.8 | 7.5 | 38.0 | 22.1 |
| 4 0 −1 | 1.6318 | 56.34 | 2 | 146.5 | 8.5 | 6.8 | 0.7 |
| 3 3 0 | 1.6267 | 56.53 | 2 | 30.6 | 0.4 | 23.3 | 8.2 |
| 4 1 2 | 1.6035 | 57.42 | 2 | 35.3 | 0.5 | 20.0 | 5.9 |
| −4 1 1 | 1.6004 | 57.54 | 2 | 20.1 | 0.2 | 36.1 | 19.2 |
| 0 4 −1 | 1.5934 | 57.82 | 2 | 148.0 | 8.2 | 13.9 | 2.8 |
| 4 2 1 | 1.5670 | 58.89 | 2 | 170.5 | 10.4 | 44.5 | 28.0 |
| 3 0 −3 | 1.5669 | 58.89 | 2 | 69.2 | 1.7 | 23.8 | 8.1 |
| −2 3 3 | 1.5654 | 58.95 | 2 | 11.1 | 0.0 | 24.3 | 8.4 |
| 1 1 −4 | 1.5594 | 59.20 | 2 | 35.2 | 0.4 | 31.5 | 14.0 |
| 2 3 −2 | 1.5434 | 59.88 | 2 | 88.9 | 2.7 | 20.5 | 5.8 |
| 2 2 −3 | 1.5387 | 60.08 | 2 | 85.8 | 2.5 | 31.7 | 13.8 |
| −2 4 1 | 1.5361 | 60.19 | 2 | 32.0 | 0.3 | 21.2 | 6.2 |
| 4 −1 2 | 1.5316 | 60.39 | 2 | 96.6 | 3.2 | 28.3 | 10.9 |
| 1 4 3 | 1.5311 | 60.41 | 2 | 10.3 | 0.0 | 26.6 | 9.7 |
| 4 −2 0 | 1.5281 | 60.54 | 2 | 139.1 | 6.5 | 5.9 | 0.5 |
| 3 3 −1 | 1.5158 | 61.09 | 2 | 101.9 | 3.4 | 45.2 | 27.4 |
| −3 2 3 | 1.4989 | 61.85 | 2 | 55.3 | 1.0 | 25.1 | 8.3 |
| 3 1 4 | 1.4950 | 62.03 | 2 | 8.5 | 0.0 | 29.9 | 11.7 |
| 3 1 −3 | 1.4871 | 62.40 | 2 | 114.4 | 4.1 | 23.9 | 7.5 |
| 2 3 4 | 1.4751 | 62.96 | 2 | 85.2 | 2.2 | 42.2 | 22.8 |
| 3 0 4 | 1.4727 | 63.08 | 2 | 77.9 | 1.9 | 25.1 | 8.1 |
| 4 0 3 | 1.4590 | 63.74 | 2 | 34.1 | 0.3 | 23.0 | 6.6 |
| 3 −2 3 | 1.4557 | 63.90 | 2 | 8.5 | 0.0 | 42.1 | 22.2 |
| 4 2 −1 | 1.4533 | 64.02 | 2 | 129.9 | 5.0 | 37.9 | 18.0 |
| 3 2 4 | 1.4490 | 64.23 | 2 | 4.2 | 0.0 | 24.1 | 7.3 |
| 4 1 −2 | 1.4317 | 65.10 | 2 | 36.2 | 0.4 | 29.2 | 10.4 |
| 2 1 −4 | 1.4275 | 65.31 | 2 | 7.3 | 0.0 | 34.7 | 14.6 |
| 0 2 5 | 1.4136 | 66.04 | 2 | 6.9 | 0.0 | 32.3 | 12.5 |
| 1 −4 2 | 1.4111 | 66.17 | 2 | 49.4 | 0.7 | 28.1 | 9.4 |
| 4 3 1 | 1.4095 | 66.25 | 2 | 69.6 | 1.3 | 50.9 | 30.9 |
| −4 2 2 | 1.4040 | 66.55 | 2 | 115.4 | 3.6 | 59.6 | 42.1 |
| 2 −3 3 | 1.4007 | 66.73 | 2 | 111.9 | 3.4 | 38.6 | 17.6 |
| 4 −1 3 | 1.3892 | 67.35 | 2 | 53.8 | 0.8 | 29.2 | 9.9 |
| 4 3 0 | 1.3803 | 67.84 | 2 | 45.1 | 0.5 | 40.6 | 19.0 |
| 0 5 2 | 1.3761 | 68.08 | 2 | 34.8 | 0.3 | 32.4 | 12.1 |
| 0 5 0 | 1.3711 | 68.36 | 2 | 1.2 | 0.0 | 36.0 | 14.8 |
| 3 3 −2 | 1.3703 | 68.41 | 2 | 17.2 | 0.1 | 31.7 | 11.5 |
| −2 4 3 | 1.3699 | 68.43 | 2 | 5.4 | 0.0 | 35.9 | 14.7 |
| 4 −3 0 | 1.3652 | 68.70 | 2 | 46.5 | 0.6 | 27.7 | 8.7 |
| 3 −4 0 | 1.3645 | 68.74 | 2 | 29.2 | 0.2 | 25.3 | 7.3 |
| 3 2 −3 | 1.3612 | 68.93 | 2 | 61.9 | 1.0 | 38.0 | 16.3 |
| 1 0 −5 | 1.3599 | 69.00 | 2 | 96.0 | 2.3 | 37.4 | 15.8 |
| 2 2 5 | 1.3579 | 69.12 | 2 | 75.8 | 1.5 | 56.8 | 36.3 |
| 1 5 0 | 1.3476 | 69.73 | 2 | 1.8 | 0.0 | 36.0 | 14.5 |
| 2 3 −3 | 1.3448 | 69.89 | 2 | 61.1 | 0.9 | 34.8 | 13.4 |

### Limits

As a test, six supercells were drawn from the harmonic phonons' own distribution of displacements, with zero-point motion. This is the rms force that the harmonic constants miss in them, as a share of the whole, at the first of 100, 300 and 600 K where it passes 40%. The test's supercell is smaller than the phonons', and has harmonic constants of its own. A large share need not shift an element's mean frequency much.

| T (K) | All atoms of S44 | O | Cr | Ag | Ce |
| --- | --- | --- | --- | --- | --- |
| 300 | 24% | 27% | 21% | 44% | 29% |

Texture, absorption, anomalous scattering and diffuse scattering are left out. The peaks' angles have no error bar, since the learned potential's relaxed structure is too far from DFT's for their lines to be compared. The neutron pattern is the nuclei's alone, with no magnetic lines. For these phonons DFT's structure of S44 was relaxed afresh in the learned potential, which changed it by −0.9% in volume and up to 0.57 Å in an atom's place. Only the thermal motion and expansion come from the result, which can differ from the search's structure too. For Ag in S44 44% of the rms force isn't harmonic at 300 K, so that element's motion is rough from there. No separate long-range electric term is added to the phonons, so the splitting of longitudinal from transverse optical modes is missing at Γ and rough near it.

## Local structure and the atoms' vibrations of polymorph S44

The phonons here are calculated in the learned interatomic potential that was used for the structure search.

Total scattering and X-ray absorption fine structure see distances between atoms, blurred by vibration. Neighbours tend to move together, so the blur is less than their separate motions would give. For two atoms joined by the unit vector d, the mean square relative displacement is σ² = d·U₁·d + d·U₂·d − 2⟨(d·u₁)(d·u₂)⟩, where U is an atom's own mean square displacement and the last term is summed over all the phonons with their phases.

### Polymorph S44

The phonons are the learned potential's, from a supercell of 2760 atoms and a mesh of 10×8×8 wave vectors. Distances are those of its static structure, with no thermal expansion.

#### Near contacts

Each row is a set of contacts that symmetry makes equal, in the first shell of its two elements. Two elements are listed if their shortest distance is within 1.25 times the larger of their nearest-neighbour distances. A shell ends at the widest gap in their distances that begins within 1.35 times the shortest. σ² is in Å². The last column is the share of the two atoms' separate motion at 300 K that their moving together removes.

| Pair | Length (Å) | In the primitive cell | σ² at 20 K | σ² at 100 K | σ² at 200 K | σ² at 300 K | σ² at 450 K | σ² at 600 K | Correlation |
| --- | --- | --- | --- | --- | --- | --- | --- | --- | --- |
| Cr–O | 1.629 | 2 | 0.0015 | 0.0015 | 0.0015 | 0.0016 | 0.0017 | 0.0020 | 92% |
| Cr–O | 1.632 | 2 | 0.0015 | 0.0015 | 0.0016 | 0.0017 | 0.0018 | 0.0021 | 91% |
| Cr–O | 1.645 | 2 | 0.0016 | 0.0016 | 0.0016 | 0.0017 | 0.0019 | 0.0021 | 91% |
| Cr–O | 1.647 | 2 | 0.0016 | 0.0016 | 0.0016 | 0.0017 | 0.0019 | 0.0021 | 90% |
| Cr–O | 1.652 | 2 | 0.0016 | 0.0016 | 0.0016 | 0.0017 | 0.0019 | 0.0022 | 91% |
| Cr–O | 1.653 | 2 | 0.0016 | 0.0016 | 0.0016 | 0.0017 | 0.0019 | 0.0022 | 90% |
| Cr–O | 1.666 | 2 | 0.0016 | 0.0016 | 0.0017 | 0.0017 | 0.0020 | 0.0023 | 89% |
| Cr–O | 1.678 | 2 | 0.0017 | 0.0017 | 0.0017 | 0.0018 | 0.0021 | 0.0024 | 90% |
| Ag–O | 2.409 | 2 | 0.0045 | 0.0067 | 0.0110 | 0.0156 | 0.0227 | 0.0299 | 47% |
| Ag–O | 2.431 | 2 | 0.0048 | 0.0067 | 0.0108 | 0.0152 | 0.0221 | 0.0292 | 49% |
| Ag–O | 2.441 | 2 | 0.0054 | 0.0075 | 0.0119 | 0.0168 | 0.0244 | 0.0321 | 49% |
| Ag–O | 2.445 | 2 | 0.0060 | 0.0082 | 0.0131 | 0.0186 | 0.0271 | 0.0358 | 49% |
| Ag–O | 2.469 | 2 | 0.0066 | 0.0116 | 0.0201 | 0.0292 | 0.0430 | 0.0570 | 49% |
| Ce–O | 2.415 | 2 | 0.0033 | 0.0037 | 0.0052 | 0.0069 | 0.0097 | 0.0126 | 62% |
| Ce–O | 2.416 | 2 | 0.0031 | 0.0035 | 0.0048 | 0.0063 | 0.0088 | 0.0114 | 67% |
| Ce–O | 2.457 | 2 | 0.0038 | 0.0043 | 0.0058 | 0.0078 | 0.0110 | 0.0144 | 62% |
| Ce–O | 2.481 | 2 | 0.0038 | 0.0044 | 0.0062 | 0.0083 | 0.0118 | 0.0154 | 62% |
| Ce–O | 2.508 | 2 | 0.0043 | 0.0049 | 0.0068 | 0.0091 | 0.0129 | 0.0169 | 53% |
| Ce–O | 2.531 | 2 | 0.0038 | 0.0046 | 0.0067 | 0.0092 | 0.0131 | 0.0171 | 54% |
| Ce–O | 2.532 | 2 | 0.0047 | 0.0054 | 0.0077 | 0.0105 | 0.0150 | 0.0197 | 49% |
| Ce–O | 2.581 | 2 | 0.0051 | 0.0063 | 0.0095 | 0.0131 | 0.0189 | 0.0249 | 40% |
| Ce–O | 2.778 | 2 | 0.0076 | 0.0122 | 0.0209 | 0.0303 | 0.0446 | 0.0592 | 5% |

Where a shell is narrow, a measurement sees its thermal σ² and the static variance of its lengths added together. By kind, and split at any gap of over 0.2 Å, these are:

| Pair | Contacts in the primitive cell | Mean length (Å) | Static variance (Å²) | Thermal σ² at 20 K (Å²) | At 300 K | Range of lengths (Å) | Range of σ² at 300 K |
| --- | --- | --- | --- | --- | --- | --- | --- |
| Cr–O | 16 | 1.650 | 0.0002 | 0.0016 | 0.0017 | 1.629 to 1.678 | 0.0016 to 0.0018 |
| Ag–O | 10 | 2.439 | 0.0004 | 0.0055 | 0.0191 | 2.409 to 2.469 | 0.0152 to 0.0292 |
| Ce–O | 18 | 2.522 | 0.0109 | 0.0044 | 0.0113 | 2.415 to 2.778 | 0.0063 to 0.0303 |

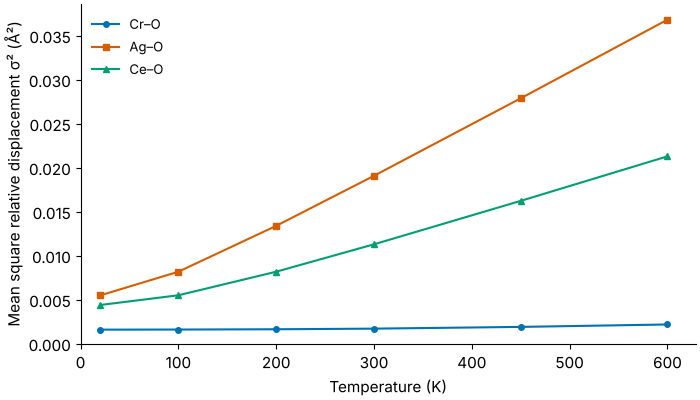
The mean σ² of each kind of near contact in S44. A stiff bond has a small value that rises slowly.

#### Pair distribution

Every pair within 13.5 Å adds a Gaussian of variance σ² at its distance. With ρᵢⱼ(r) the pairs of two elements per Å and per atom, each counted from both of its atoms, ρ the atoms per Å³ and w an element's weight, G(r) = Σ wᵢ·wⱼ·ρᵢⱼ(r)/(⟨w⟩²·r) − 4πr·ρ. Here ρ = 1/13.802. For X-rays w is taken as the atomic number, and for neutrons it is the natural element's scattering length in pymatgen's table. At 300 K, in 1/Å²:

| r (Å) | X-rays | neutrons |
| --- | --- | --- |
| 1.20 | −1.09 | −1.09 |
| 1.30 | −1.18 | −1.18 |
| 1.40 | −1.27 | −1.27 |
| 1.50 | −1.36 | −1.35 |
| 1.60 | 0.88 | 1.46 |
| 1.70 | 0.62 | 1.16 |
| 1.80 | −1.62 | −1.62 |
| 1.90 | −1.73 | −1.73 |
| 2.00 | −1.81 | −1.81 |
| 2.10 | −1.85 | −1.85 |
| 2.20 | −1.68 | −1.68 |
| 2.30 | −0.71 | −0.88 |
| 2.40 | 1.23 | 0.60 |
| 2.50 | 1.61 | 1.33 |
| 2.60 | 0.27 | 2.07 |
| 2.70 | −0.75 | 3.01 |
| 2.80 | −1.36 | 1.78 |
| 2.90 | −1.67 | 0.59 |
| 3.00 | −1.69 | 0.53 |
| 3.10 | −1.24 | 0.29 |
| 3.20 | 0.56 | 0.03 |
| 3.30 | 0.92 | −0.39 |
| 3.40 | −0.63 | −0.92 |
| 3.50 | −1.43 | −1.13 |
| 3.60 | −0.54 | −1.00 |
| 3.70 | 1.56 | −0.74 |
| 3.80 | 3.09 | −0.50 |
| 3.90 | 2.76 | −0.33 |
| 4.00 | 1.02 | −0.25 |
| 4.10 | 0.48 | −0.24 |
| 4.20 | 0.97 | −0.31 |
| 4.30 | 1.01 | −0.25 |
| 4.40 | 0.82 | 0.21 |
| 4.50 | 0.58 | 0.81 |
| 4.60 | 0.21 | 1.10 |
| 4.70 | 0.10 | 1.05 |
| 4.80 | 0.19 | 0.87 |
| 4.90 | 0.05 | 0.61 |
| 5.00 | −0.39 | 0.25 |
| 5.10 | −0.94 | −0.10 |
| 5.20 | −1.41 | −0.31 |
| 5.30 | −1.67 | −0.35 |
| 5.40 | −1.70 | −0.15 |
| 5.50 | −1.32 | 0.26 |
| 5.60 | −0.30 | 0.59 |
| 5.70 | 0.69 | 0.50 |
| 5.80 | 1.12 | 0.10 |
| 5.90 | 1.19 | −0.30 |
| 6.00 | 0.62 | −0.70 |
| 6.10 | −0.69 | −1.18 |
| 6.20 | −1.90 | −1.50 |
| 6.30 | −1.91 | −1.29 |
| 6.40 | −0.65 | −0.58 |
| 6.50 | 0.81 | 0.10 |
| 6.60 | 0.57 | 0.21 |
| 6.70 | −0.32 | 0.02 |
| 6.80 | −0.52 | −0.08 |
| 6.90 | −0.51 | −0.04 |
| 7.00 | 0.20 | 0.27 |
| 7.10 | 1.42 | 0.76 |
| 7.20 | 2.03 | 1.08 |
| 7.30 | 2.05 | 1.15 |
| 7.40 | 1.65 | 0.99 |
| 7.50 | 1.08 | 0.65 |
| 7.60 | 0.33 | 0.26 |
| 7.70 | −0.31 | −0.07 |
| 7.80 | −0.65 | −0.32 |
| 7.90 | −0.95 | −0.47 |
| 8.00 | −0.96 | −0.47 |

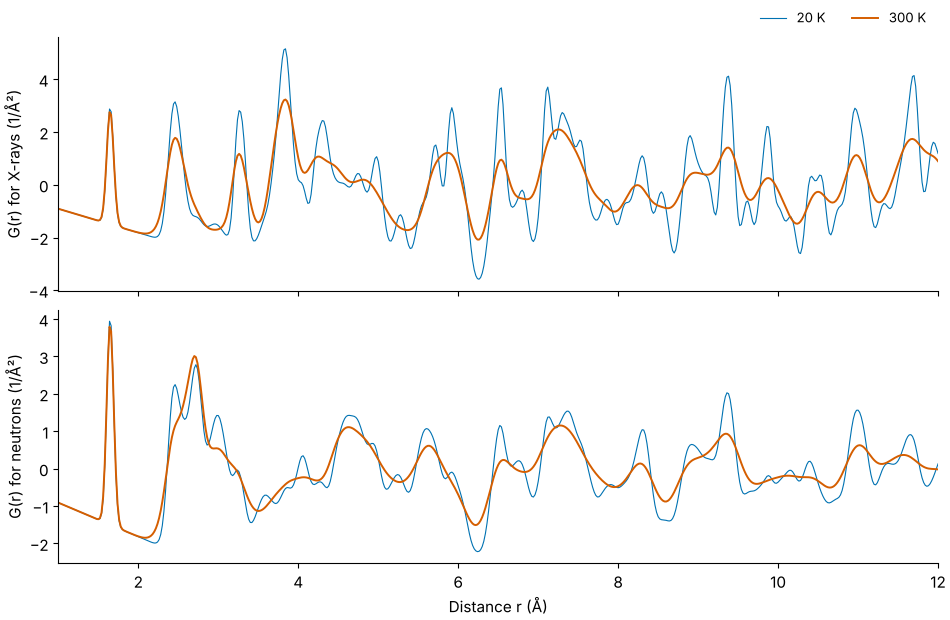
The reduced pair distribution function of S44 at 20 and 300 K, weighted for X-rays and for neutrons. The peaks' widths come from harmonic vibration alone, with no instrument's blur.

#### Kinetic energies and isotopes

An atom's kinetic energy K is half of its share of every mode's energy, and its mean force constant is its mass times its mean square angular frequency. K exceeds the classical 3kT/2 by an amount that, when hot, goes as the force constant over the mass, so among one element's sites the stiffest draws the heavy isotopes most. Modes too soft to count elsewhere are given their classical energy here. For a nominal isotope one unit heavier than the element's mean mass m, whether or not it has one, ln β = (K/kT − 3/2)/(m + 1), to first order in the mass. For the first site below at 300 K that is (55.778/25.852 − 1.5)/(16.00 + 1) = 38.68×10⁻³. Between two phases at equilibrium the difference of their 1000 ln β is the vibrational part of the fractionation, per thousand. In the heaviest elements the nucleus's size matters more.

| Element | Atoms | Nearest neighbour (Å) | K at 20 K (meV) | K at 300 K | K at 600 K | Force constant (N/m) | 1000 ln β at 300 K | At 600 K |
| --- | --- | --- | --- | --- | --- | --- | --- | --- |
| O | 2 | 1.629 | 40.262 | 55.778 | 87.357 | 264 | 38.68 | 11.15 |
| O | 2 | 1.678 | 40.069 | 54.758 | 86.563 | 240 | 36.36 | 10.25 |
| O | 2 | 1.653 | 39.215 | 54.771 | 86.667 | 244 | 36.39 | 10.37 |
| O | 2 | 1.632 | 38.169 | 54.826 | 86.822 | 250 | 36.52 | 10.54 |
| O | 2 | 1.647 | 38.675 | 54.574 | 86.581 | 242 | 35.94 | 10.27 |
| O | 2 | 1.652 | 39.291 | 54.713 | 86.620 | 243 | 36.26 | 10.31 |
| O | 2 | 1.645 | 38.878 | 54.888 | 86.784 | 248 | 36.66 | 10.50 |
| O | 2 | 1.666 | 37.461 | 53.829 | 86.113 | 229 | 34.25 | 9.74 |
| Cr | 2 | 1.632 | 40.369 | 57.043 | 88.180 | 934 | 13.33 | 3.88 |
| Cr | 2 | 1.629 | 40.627 | 57.042 | 88.167 | 932 | 13.33 | 3.87 |
| Ag | 2 | 2.409 | 6.908 | 39.284 | 77.812 | 44 | 0.18 | 0.05 |
| Ce | 2 | 2.415 | 11.746 | 40.242 | 78.303 | 167 | 0.40 | 0.10 |

### Limits

As a test, six supercells were drawn from the harmonic phonons' own distribution of displacements, with zero-point motion. This is the rms force that the harmonic constants miss in them, as a share of the whole, at the first of 100, 300 and 600 K where it passes 40%. The test's supercell is smaller than the phonons', and has harmonic constants of its own. A large share need not shift an element's mean frequency much.

| T (K) | All atoms of S44 | O | Cr | Ag | Ce |
| --- | --- | --- | --- | --- | --- |
| 300 | 24% | 27% | 21% | 44% | 29% |

The motion is harmonic, so the peaks are symmetric. These values have no error bar of their own. For these phonons DFT's structure of S44 was relaxed afresh in the learned potential, which changed it by −0.9% in volume and up to 0.57 Å in an atom's place. The phonons are those of the result, which can differ from the search's structure too. The potential has no spins, so magnetic order, its heat capacity and its coupling to the lattice are left out. For Ag in S44 44% of the rms force isn't harmonic at 300 K, so that element's motion is rough from there. No separate long-range electric term is added to the phonons, so the splitting of longitudinal from transverse optical modes is missing at Γ and rough near it.

## Optical properties of CeCr2AgO8 in polymorph S44

It is one ordered structure, in space group P-1.

#### Set-up

The cell has 24 atoms, and these vectors in Å, which fix the axes x, y and z and all fractional coordinates: a₁ = (6.8002, -0.0059, -0.0201); a₂ = (0.2907, 6.9822, 0.0391); a₃ = (0.8846, 1.2948, 7.0416). The ground state is that of r²SCAN+rVV10 in VASP, at 600 eV on a 4×4×4 mesh, with 214 valence electrons. A Hubbard U − J of 4.9 eV on the f shell of Ce is added, as calculated in VASP for this composition, chosen within the range tried to match HSE06's gap, and the structure is kept as it was relaxed, without a U and with the relaxation's own spins. The spins are in the lowest collinear order that was found for a cell of 24 atoms, with all parallel.

```
       N       E                     dE             d eps       ncg     rms          rms(c)
DAV:   1     0.578595924394E+04    0.57860E+04   -0.10128E+05 20968   0.228E+03
DAV:   2     0.101193289365E+04   -0.47740E+04   -0.46128E+04 26648   0.117E+03
DAV:   3    -0.107169717369E+03   -0.11191E+04   -0.10401E+04 35968   0.618E+02
DAV:   4    -0.374616633327E+03   -0.26745E+03   -0.24160E+03 39168   0.352E+02
DAV:   5    -0.438703714779E+03   -0.64087E+02   -0.58727E+02 39168   0.154E+02
DAV:   6    -0.457970058971E+03   -0.19266E+02   -0.17831E+02 39168   0.934E+01    0.827E+01
DAV:   7    -0.302128487282E+03    0.15584E+03   -0.21262E+02 35664   0.168E+02    0.487E+01
DAV:   8    -0.300888147819E+03    0.12403E+01   -0.12022E+02 38952   0.854E+01    0.477E+01
DAV:   9    -0.302733390589E+03   -0.18452E+01   -0.28612E+01 36640   0.563E+01    0.526E+01
DAV:  10    -0.303859538246E+03   -0.11261E+01   -0.76440E+00 38776   0.214E+01    0.569E+01
DAV:  11    -0.309987953038E+03   -0.61284E+01   -0.12060E+01 35992   0.452E+01    0.667E+01
DAV:  12    -0.314363894482E+03   -0.43759E+01   -0.72772E+00 36424   0.304E+01    0.551E+01
DAV:  13    -0.305472099814E+03    0.88918E+01   -0.13857E+01 36080   0.599E+01    0.349E+01
DAV:  14    -0.302357112889E+03    0.31150E+01   -0.48051E+00 38568   0.218E+01    0.352E+01
DAV:  15    -0.304382221816E+03   -0.20251E+01   -0.66671E+00 37032   0.198E+01    0.329E+01
DAV:  16    -0.301604927951E+03    0.27773E+01   -0.11088E+01 35792   0.525E+01    0.488E+01
DAV:  17    -0.303911856957E+03   -0.23069E+01   -0.46629E+00 38512   0.170E+01    0.452E+01
DAV:  18    -0.305589191148E+03   -0.16773E+01   -0.80456E-01 38392   0.112E+01    0.359E+01
DAV:  19    -0.307051752904E+03   -0.14626E+01   -0.76525E-01 37440   0.116E+01    0.268E+01
DAV:  20    -0.306666519663E+03    0.38523E+00   -0.58328E-01 37256   0.669E+00    0.302E+01
DAV:  21    -0.306111173794E+03    0.55535E+00   -0.19948E-01 38448   0.503E+00    0.348E+01
DAV:  22    -0.306350015053E+03   -0.23884E+00   -0.21865E-01 37104   0.540E+00    0.274E+01
DAV:  23    -0.306734884410E+03   -0.38487E+00   -0.39087E-01 37888   0.749E+00    0.222E+01
DAV:  24    -0.306632984543E+03    0.10190E+00   -0.25897E-01 37464   0.643E+00    0.236E+01
DAV:  25    -0.306736852564E+03   -0.10387E+00   -0.30900E-01 38288   0.566E+00    0.186E+01
DAV:  26    -0.306800526574E+03   -0.63674E-01   -0.39451E-01 37096   0.734E+00    0.107E+01
DAV:  27    -0.306805990628E+03   -0.54641E-02   -0.21732E-01 39016   0.342E+00    0.952E+00
DAV:  28    -0.306812356345E+03   -0.63657E-02   -0.65784E-02 36848   0.258E+00    0.593E+00
DAV:  29    -0.306812835022E+03   -0.47868E-03   -0.56084E-02 38176   0.257E+00    0.204E+00
DAV:  30    -0.306845754434E+03   -0.32919E-01   -0.10718E-01 37864   0.541E+00    0.450E+00
DAV:  31    -0.306856499297E+03   -0.10745E-01   -0.23853E-02 38888   0.129E+00    0.334E+00
DAV:  32    -0.306863889649E+03   -0.73904E-02   -0.10400E-02 38560   0.114E+00    0.255E+00
DAV:  33    -0.306861921016E+03    0.19686E-02   -0.65760E-03 38432   0.116E+00    0.103E+00
DAV:  34    -0.306860272811E+03    0.16482E-02   -0.36778E-03 38648   0.463E-01    0.706E-01
DAV:  35    -0.306859208307E+03    0.10645E-02   -0.29605E-03 37304   0.522E-01    0.596E-01
DAV:  36    -0.306859000217E+03    0.20809E-03   -0.18601E-03 38600   0.528E-01    0.636E-01
DAV:  37    -0.306859167397E+03   -0.16718E-03   -0.10050E-03 36240   0.244E-01    0.266E-01
DAV:  38    -0.306859224701E+03   -0.57304E-04   -0.87918E-04 35264   0.257E-01    0.221E-01
DAV:  39    -0.306859402955E+03   -0.17825E-03   -0.84990E-04 36000   0.202E-01    0.263E-01
DAV:  40    -0.306859729197E+03   -0.32624E-03   -0.13440E-03 32984   0.216E-01    0.478E-01
DAV:  41    -0.306860168091E+03   -0.43889E-03   -0.22661E-03 36176   0.269E-01    0.646E-01
DAV:  42    -0.306860512724E+03   -0.34463E-03   -0.94919E-04 33200   0.142E-01    0.543E-01
DAV:  43    -0.306860577109E+03   -0.64385E-04   -0.15870E-04 22216   0.624E-02    0.521E-01
DAV:  44    -0.306860571574E+03    0.55353E-05   -0.18861E-05 16752   0.362E-02
   1 F= -.30686057E+03 E0= -.30686057E+03  d E =-.102484E-52  mag=     2.0279
```

Its density was then held while many empty bands were found on other meshes. ε₂ is the sum of the squared dipoles of all the vertical transitions at each energy, integrated by tetrahedra, and ε₁ follows from it by the Kramers–Kronig relation. This treats electrons and holes as independent, so it has no excitons, no local fields and no transitions that need a phonon. These are the optical run's main settings.

```
ENCUT = 600
NBANDS = 215
ISMEAR = -5
SIGMA = 0.03
ISPIN = 2
LDAU = True
LDAUL = -1 -1 -1 3
LDAUU = 0.0 0.0 0.0 4.9
METAGGA = R2SCAN
LUSE_VDW = True
BPARAM = 11.95
CPARAM = 0.0093
ICHARG = 11
LOPTICS = True
OMEGAMAX = 120
NEDOS = 12001
CSHIFT = 1e-06
```

#### Convergence

On the 3×2×2 mesh VASP's real part begins with the static tensor:

```
  frequency dependent      REAL DIELECTRIC FUNCTION (independent particle, no local field effects) density-density
     E(ev)        X           Y           Z          XY          YZ          ZX
    0.000000    5.977717    6.049636    5.900454    0.101935    0.045981    0.263680
```

On the 4×3×3 mesh VASP's real part begins with the static tensor:

```
  frequency dependent      REAL DIELECTRIC FUNCTION (independent particle, no local field effects) density-density
     E(ev)        X           Y           Z          XY          YZ          ZX
    0.000000    5.995152    6.096795    5.902468    0.100805    0.042843    0.259482
```

| Mesh | Distinct points | Bands | Complete to (eV) | Least direct gap (eV) | ε₁(0) along x | Along y | Along z | Mean |
| --- | --- | --- | --- | --- | --- | --- | --- | --- |
| 3×2×2 | 8 | 216 | 23.26 | 1.627 | 5.978 | 6.050 | 5.901 | 5.976 |
| 4×3×3 | 19 | 224 | 24.71 | 1.633 | 5.995 | 6.097 | 5.902 | 5.998 |

A run is complete up to its top band's lowest level, measured from the valence top. VASP rounds the number of bands up to suit its processors, so two meshes can have unlike numbers. The finer mesh is the one used from here on. As a check, the static limit was also summed directly from the dipoles at the mesh's points, as ε = 1 + (8π e²/V) Σ w r²/ΔE, where r² is the squared dipole as a mean over x, y and z, with e² = 14.400 eV Å, V = 334.12 Å³ and w each point's weight with its spins. That gives 5.998, against 5.998 from VASP. Up to 21 eV, where both runs are complete, this sum is 5.765 on the coarser mesh and 5.770 on the finer. The table shows how this sum and the oscillator strengths build up with the transitions' energy.

| Up to (eV) | ε₁(0) so far | Electrons' worth of strength |
| --- | --- | --- |
| 2 | 1.219 | 0.19 |
| 3 | 1.964 | 1.30 |
| 4 | 2.831 | 3.95 |
| 5 | 3.521 | 7.25 |
| 6 | 3.987 | 10.62 |
| 7 | 4.386 | 14.73 |
| 8 | 4.771 | 19.93 |
| 9 | 5.011 | 24.11 |
| 10 | 5.138 | 26.86 |
| 12 | 5.351 | 33.07 |
| 14 | 5.502 | 39.19 |
| 16 | 5.584 | 43.62 |
| 18 | 5.661 | 49.07 |
| 20 | 5.732 | 55.19 |
| 22 | 5.816 | 64.28 |
| 24 | 5.892 | 74.08 |
| 26 | 5.943 | 81.69 |
| 28 | 5.965 | 85.58 |
| 30 | 5.974 | 87.40 |
| all | 5.998 | 99.73 |

A complete set of bands would give about the cell's 214 electrons, so 114 are missing, all in transitions above 24.71 eV. One electron's strength at the energy ΔE adds (4π e² ħ²/mV)/ΔE² = 4.13 eV²/ΔE² to the static permittivity. So the permittivity here is too low, by at most 114 × 4.13/24.71² = 0.77, and by less as far as those transitions lie higher.

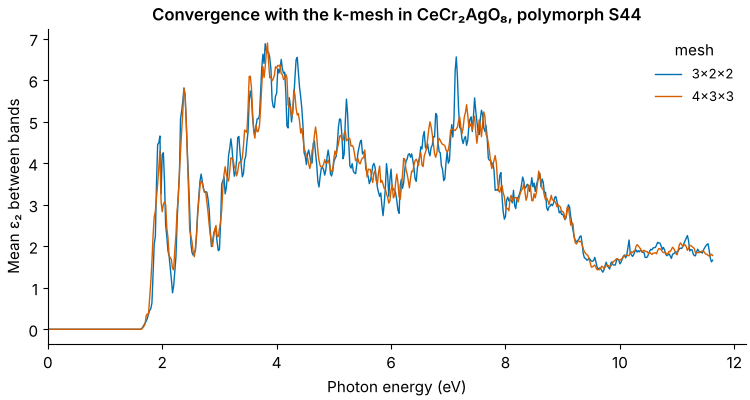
The mean ε₂ of transitions between bands on each k-mesh, as calculated, with no shift and no further smoothing.

#### The gap

The band edges were sought on the finer mesh and in a further run at the held density, at Γ and at the points where the band edges lay without a U. These are VASP's levels in eV round the gap, where the edges and the least direct gap lie.

```
 spin component 1
 k-point    14 :       0.5000    0.3333    0.3333
  band No.  band energies     occupation
    107       2.7065      1.00000
    108       2.8242      1.00000
    109       4.6103      0.00000
    110       4.6640      0.00000
 spin component 1
 k-point     3 :       0.0000    0.0000   -0.5000
  band No.  band energies     occupation
    107       2.7201      1.00000
    108       2.7844      1.00000
    109       4.4113      0.00000
    110       4.5690      0.00000
```

So r²SCAN+rVV10+U has the valence top at (0.5, 0.333, 0.333), spin 1 and the conduction bottom at (0, 0, -0.5), spin 1, and its gap is 4.4113 − 2.8242 = 1.587 eV. The least direct gap is 1.627 eV, at (0, 0, -0.5), spin 1.

The gap wasn't corrected in a hybrid functional, because the electrons didn't settle. All that follows has r²SCAN+rVV10+U's gap, which is probably too narrow.

Heavy atoms' orbitals make up part of the band edges, so r²SCAN+U was also run with spinors and spin–orbit coupling, self-consistently on a 2×2×2 mesh with the points where the band edges lay without a U added, and with the spins along z. These are the edges without the coupling, and then with it, where each level holds one electron.

```
 spin component 1
 k-point     1 :       0.0000    0.0000    0.0000
  band No.  band energies     occupation
    107       2.7835      1.00000
    108       2.8596      1.00000
    109       4.4369      0.00000
    110       4.5971      0.00000
 spin component 1
 k-point     5 :       0.0000    0.0000    0.5000
  band No.  band energies     occupation
    107       2.7966      1.00000
    108       2.8092      1.00000
    109       4.4335      0.00000
    110       4.5927      0.00000
```

```
 k-point     7 :       0.0000    0.5000    0.5000
  band No.  band energies     occupation
    211       2.6882      1.00000
    212       2.7108      1.00000
    213       2.9655      1.00000
    214       3.0632      1.00000
    215       4.5458      0.00000
    216       4.5642      0.00000
    217       4.5805      0.00000
    218       4.5978      0.00000
 k-point     5 :       0.0000    0.0000    0.5000
  band No.  band energies     occupation
    211       2.6503      1.00000
    212       2.6984      1.00000
    213       2.9621      1.00000
    214       3.0622      1.00000
    215       4.4331      0.00000
    216       4.4530      0.00000
    217       4.6004      0.00000
    218       4.6098      0.00000
```

The gap goes from 4.4335 − 2.8596 = 1.574 eV to 4.4331 − 3.0632 = 1.370 eV, a change of -0.204 eV. The spectrum below leaves the coupling out.

#### Which transitions are allowed

A transition's oscillator strength along an axis is f = ΔE |r|² / (ħ²/2m), with r the dipole between its two states, read from VASP's file WAVEDER. It is added up over degenerate levels, for one spin. ħ²/2m is 3.810 eV Å². Here and below, physical constants are CODATA's. V1 is the highest filled band and C1 the lowest empty one. Here a transition counts as allowed if f reaches 0.05 along some axis, as forbidden if it stays under 0.001, and as weak in between. These are the lowest at the points of the further run, among those from at most the 11 highest filled bands to at most the 7 lowest empty ones, with r²SCAN+rVV10+U's own energies.

At (0, 0, 0.333):

| ΔE (eV) | Spin | From | To | r² along x, y, z (Å²) | f along x | f along y | f along z | Kind |
| --- | --- | --- | --- | --- | --- | --- | --- | --- |
| 1.633 | 1 | V1 (Ce f 70%, Ag d 16% and O p 11%) | C1 (Cr d 74% and O p 21%) | 0.0674, 0.0014, 0.0247 | 0.0289 | 0.0006 | 0.0106 | weak |
| 1.693 | 1 | V2 (Ce f 92%) | C1 (Cr d 74% and O p 21%) | 0.0031, 0.0002, 0.0003 | 0.0014 | 0.0001 | 0.0001 | weak |
| 1.747 | 1 | V3 (Ag d 65% and O p 25%) | C1 (Cr d 74% and O p 21%) | 0.0010, 0.0029, 0.0009 | 0.0005 | 0.0013 | 0.0004 | weak |
| 1.784 | 2 | V1 (Ag d 65% and O p 25%) | C1 (Cr d 75% and O p 20%) | 0.0003, 0.0037, 0.0022 | 0.0001 | 0.0017 | 0.0010 | weak |
| 1.800 | 1 | V1 (Ce f 70%, Ag d 16% and O p 11%) | C2 (Cr d 70% and O p 23%) | 0.0259, 0.0001, 0.0009 | 0.0122 | 0.0000 | 0.0004 | weak |
| 1.824 | 1 | V1 (Ce f 70%, Ag d 16% and O p 11%) | C3 (Cr d 68% and O p 24%) | 0.0061, 0.0003, 0.0009 | 0.0029 | 0.0002 | 0.0004 | weak |
| 1.860 | 1 | V2 (Ce f 92%) | C2 (Cr d 70% and O p 23%) | 0.0092, 0.0004, 0.0001 | 0.0045 | 0.0002 | 0.0001 | weak |
| 1.884 | 1 | V2 (Ce f 92%) | C3 (Cr d 68% and O p 24%) | 0.1137, 0.0042, 0.0125 | 0.0562 | 0.0021 | 0.0062 | allowed |
| 1.904 | 2 | V2 (Ag d 64% and O p 26%) | C1 (Cr d 75% and O p 20%) | 0.0133, 0.0057, 0.0039 | 0.0066 | 0.0029 | 0.0020 | weak |
| 1.913 | 1 | V3 (Ag d 65% and O p 25%) | C2 (Cr d 70% and O p 23%) | 0.0420, 0.0050, 0.0387 | 0.0211 | 0.0025 | 0.0194 | weak |
| 1.923 | 1 | V1 (Ce f 70%, Ag d 16% and O p 11%) | C4 (Cr d 68% and O p 28%) | 0.0000, 0.0000, 0.0000 | 0.0000 | 0.0000 | 0.0000 | forbidden |
| 1.937 | 1 | V3 (Ag d 65% and O p 25%) | C3 (Cr d 68% and O p 24%) | 0.0582, 0.0185, 0.0007 | 0.0296 | 0.0094 | 0.0003 | weak |

At (0.25, -0.25, 0.25):

| ΔE (eV) | Spin | From | To | r² along x, y, z (Å²) | f along x | f along y | f along z | Kind |
| --- | --- | --- | --- | --- | --- | --- | --- | --- |
| 1.726 | 1 | V1 (Ce f 52%, Ag d 27% and O p 17%) | C1 (Cr d 71% and O p 23%) | 0.0621, 0.0580, 0.0188 | 0.0281 | 0.0263 | 0.0085 | weak |
| 1.787 | 1 | V2 (Ce f 83%) | C1 (Cr d 71% and O p 23%) | 0.0466, 0.0076, 0.0005 | 0.0219 | 0.0036 | 0.0002 | weak |
| 1.849 | 1 | V1 (Ce f 52%, Ag d 27% and O p 17%) | C2 (Cr d 69% and O p 26%) | 0.0000, 0.0320, 0.0001 | 0.0000 | 0.0155 | 0.0000 | weak |
| 1.852 | 1 | V3 (Ag d 58% and O p 28%) | C1 (Cr d 71% and O p 23%) | 0.0319, 0.1774, 0.0021 | 0.0155 | 0.0862 | 0.0010 | allowed |
| 1.857 | 2 | V1 (Ag d 62% and O p 29%) | C1 (Cr d 72% and O p 23%) | 0.0204, 0.1553, 0.0048 | 0.0099 | 0.0757 | 0.0023 | allowed |
| 1.864 | 1 | V1 (Ce f 52%, Ag d 27% and O p 17%) | C3 (Cr d 68% and O p 27%) | 0.0630, 0.1001, 0.0044 | 0.0308 | 0.0490 | 0.0022 | weak |
| 1.909 | 2 | V2 (Ag d 61% and O p 30%) | C1 (Cr d 72% and O p 23%) | 0.0299, 0.0632, 0.0010 | 0.0150 | 0.0317 | 0.0005 | weak |
| 1.910 | 1 | V2 (Ce f 83%) | C2 (Cr d 69% and O p 26%) | 0.0202, 0.0211, 0.0045 | 0.0101 | 0.0106 | 0.0023 | weak |
| 1.926 | 1 | V2 (Ce f 83%) | C3 (Cr d 68% and O p 27%) | 0.0458, 0.0539, 0.0015 | 0.0232 | 0.0273 | 0.0008 | weak |
| 1.947 | 1 | V4 (Ce f 44%, Ag d 34% and O p 15%) | C1 (Cr d 71% and O p 23%) | 0.0234, 0.0007, 0.0072 | 0.0119 | 0.0004 | 0.0037 | weak |
| 1.955 | 1 | V1 (Ce f 52%, Ag d 27% and O p 17%) | C4 (Cr d 66% and O p 27%) | 0.0094, 0.0105, 0.0085 | 0.0048 | 0.0054 | 0.0043 | weak |
| 1.971 | 2 | V1 (Ag d 62% and O p 29%) | C2 (Cr d 69% and O p 26%) | 0.0032, 0.0927, 0.0066 | 0.0017 | 0.0480 | 0.0034 | weak |

At (0, 0, -0.5):

| ΔE (eV) | Spin | From | To | r² along x, y, z (Å²) | f along x | f along y | f along z | Kind |
| --- | --- | --- | --- | --- | --- | --- | --- | --- |
| 1.627 | 1 | V1 (Ce f 71%, Ag d 16% and O p 11%) | C1 (Cr d 74% and O p 21%) | 0.0678, 0.0025, 0.0422 | 0.0290 | 0.0011 | 0.0180 | weak |
| 1.691 | 1 | V2 (Ce f 93%) | C1 (Cr d 74% and O p 21%) | 0.0000, 0.0000, 0.0000 | 0.0000 | 0.0000 | 0.0000 | forbidden |
| 1.767 | 1 | V3 (Ag d 66% and O p 25%) | C1 (Cr d 74% and O p 21%) | 0.0000, 0.0000, 0.0000 | 0.0000 | 0.0000 | 0.0000 | forbidden |
| 1.785 | 1 | V1 (Ce f 71%, Ag d 16% and O p 11%) | C2 (Cr d 70% and O p 23%) | 0.0256, 0.0002, 0.0011 | 0.0120 | 0.0001 | 0.0005 | weak |
| 1.805 | 2 | V1 (Ag d 67% and O p 25%) | C1 (Cr d 75% and O p 20%) | 0.0000, 0.0000, 0.0000 | 0.0000 | 0.0000 | 0.0000 | forbidden |
| 1.820 | 1 | V1 (Ce f 71%, Ag d 16% and O p 11%) | C3 (Cr d 68% and O p 24%) | 0.0000, 0.0000, 0.0000 | 0.0000 | 0.0000 | 0.0000 | forbidden |
| 1.849 | 1 | V2 (Ce f 93%) | C2 (Cr d 70% and O p 23%) | 0.0000, 0.0000, 0.0000 | 0.0000 | 0.0000 | 0.0000 | forbidden |
| 1.884 | 1 | V2 (Ce f 93%) | C3 (Cr d 68% and O p 24%) | 0.1308, 0.0076, 0.0065 | 0.0647 | 0.0038 | 0.0032 | allowed |
| 1.904 | 2 | V2 (Ag d 64% and O p 25%) | C1 (Cr d 75% and O p 20%) | 0.0154, 0.0163, 0.0186 | 0.0077 | 0.0082 | 0.0093 | weak |
| 1.924 | 1 | V1 (Ce f 71%, Ag d 16% and O p 11%) | C4 (Cr d 68% and O p 28%) | 0.0000, 0.0000, 0.0000 | 0.0000 | 0.0000 | 0.0000 | forbidden |
| 1.925 | 1 | V3 (Ag d 66% and O p 25%) | C2 (Cr d 70% and O p 23%) | 0.0000, 0.0000, 0.0000 | 0.0000 | 0.0000 | 0.0000 | forbidden |
| 1.947 | 1 | V4 (Ag d 47%, Ce f 26% and O p 17%) | C1 (Cr d 74% and O p 21%) | 0.0769, 0.0124, 0.0011 | 0.0393 | 0.0063 | 0.0006 | weak |

At Γ:

| ΔE (eV) | Spin | From | To | r² along x, y, z (Å²) | f along x | f along y | f along z | Kind |
| --- | --- | --- | --- | --- | --- | --- | --- | --- |
| 1.649 | 1 | V1 (Ce f 66%, Ag d 19% and O p 13%) | C1 (Cr d 73% and O p 21%) | 0.0697, 0.0005, 0.0063 | 0.0302 | 0.0002 | 0.0027 | weak |
| 1.663 | 1 | V2 (Ag d 62% and O p 26%) | C1 (Cr d 73% and O p 21%) | 0.0000, 0.0000, 0.0000 | 0.0000 | 0.0000 | 0.0000 | forbidden |
| 1.682 | 1 | V3 (Ce f 91%) | C1 (Cr d 73% and O p 21%) | 0.0000, 0.0000, 0.0000 | 0.0000 | 0.0000 | 0.0000 | forbidden |
| 1.700 | 2 | V1 (Ag d 64% and O p 27%) | C1 (Cr d 74% and O p 20%) | 0.0000, 0.0000, 0.0000 | 0.0000 | 0.0000 | 0.0000 | forbidden |
| 1.811 | 1 | V1 (Ce f 66%, Ag d 19% and O p 13%) | C2 (Cr d 70% and O p 25%) | 0.0000, 0.0000, 0.0000 | 0.0000 | 0.0000 | 0.0000 | forbidden |
| 1.824 | 1 | V2 (Ag d 62% and O p 26%) | C2 (Cr d 70% and O p 25%) | 0.0923, 0.0020, 0.1625 | 0.0442 | 0.0010 | 0.0778 | allowed |
| 1.844 | 1 | V3 (Ce f 91%) | C2 (Cr d 70% and O p 25%) | 0.1053, 0.0000, 0.0003 | 0.0510 | 0.0000 | 0.0002 | allowed |
| 1.864 | 2 | V1 (Ag d 64% and O p 27%) | C2 (Cr d 71% and O p 25%) | 0.1300, 0.0051, 0.1438 | 0.0636 | 0.0025 | 0.0704 | allowed |
| 1.877 | 2 | V2 (Ag d 63% and O p 29%) | C1 (Cr d 74% and O p 20%) | 0.0087, 0.0009, 0.0022 | 0.0043 | 0.0004 | 0.0011 | weak |
| 1.881 | 1 | V1 (Ce f 66%, Ag d 19% and O p 13%) | C3 (Cr d 68% and O p 23%) | 0.0392, 0.0002, 0.0048 | 0.0193 | 0.0001 | 0.0024 | weak |
| 1.894 | 1 | V2 (Ag d 62% and O p 26%) | C3 (Cr d 68% and O p 23%) | 0.0000, 0.0000, 0.0000 | 0.0000 | 0.0000 | 0.0000 | forbidden |
| 1.914 | 1 | V3 (Ce f 91%) | C3 (Cr d 68% and O p 23%) | 0.0000, 0.0000, 0.0000 | 0.0000 | 0.0000 | 0.0000 | forbidden |

The lowest transition, at (0, 0, -0.5), goes from Ce f 71%, Ag d 16% and O p 11% to Cr d 74% and O p 21%. It is weak, with f = 0.029 along x. The lowest allowed one at the points listed lies 0.197 eV higher, at Γ.

#### The spectrum

These are rows of VASP's imaginary part, every 0.1 eV and then every 0.5, on the 4×3×3 mesh, from just under the gap, before any shift.

```
  frequency dependent IMAGINARY DIELECTRIC FUNCTION (independent particle, no local field effects) density-density
     E(ev)      X         Y         Z        XY        YZ        ZX
    1.400000    0.000000    0.000000    0.000000    0.000000    0.000000    0.000000
    1.500000    0.000000    0.000000    0.000000    0.000000    0.000000    0.000000
    1.600000    0.000000    0.000000    0.000000    0.000000    0.000000    0.000000
    1.700000    0.225889    0.028628    0.067620    0.040474    0.024457    0.109359
    1.800000    1.105936    1.977051    0.327743    0.705059    0.393712    0.400749
    1.900000    2.803265    5.471896    1.276656    1.435574    1.452090    1.002713
    2.000000    2.449004    4.535644    1.264064    1.209699    0.422411    0.249911
    2.100000    1.560983    4.041700    1.256915    1.004679    0.959750    0.512688
    2.200000    1.322433    1.242420    1.514521    0.223385    0.145828    0.699557
    2.300000    4.098754    3.061222    4.085047   -0.633733    0.349832    1.739764
    2.400000    6.271361    2.984100    7.689694   -0.574143   -0.514139    3.701528
    2.500000    3.354708    1.680095    1.807491   -0.070931    0.234898    0.814456
    2.600000    2.992320    2.657755    1.031886    1.148161   -0.252535   -0.050815
    2.700000    3.262337    4.530740    2.962951    1.520293    0.078784   -0.175445
    2.800000    2.916942    3.383788    2.292879    0.538890   -0.062937    0.255617
    2.900000    1.992894    2.952859    1.998051   -0.398882   -0.736339    0.206466
    3.000000    2.780711    2.760369    1.637804   -0.532425   -0.318131    0.278241
    3.100000    5.081525    3.809469    2.946756   -1.165470    0.217184    0.581128
    3.200000    4.360258    4.122360    3.681192    0.185598    0.131570   -0.195137
    3.300000    3.908249    3.964497    3.029060   -0.148401   -0.336483   -0.621358
    3.400000    6.220507    3.366187    2.737445   -0.114051    0.065379   -0.922113
    3.500000    6.303594    5.501001    4.280936   -0.689921    0.242463   -1.680419
    3.600000    5.059963    5.044832    4.018414   -0.536093    0.460843   -0.898857
    3.700000    4.757952    6.004404    3.898630   -0.311931    0.483174   -0.325402
    3.800000    6.080646    7.927799    4.914389    0.334033    0.506253   -0.123592
    3.900000    5.235356    7.343962    5.652273   -0.289554   -0.807615    0.636374
    4.000000    4.842168    6.872177    6.961505   -0.054354   -0.293788    0.772325
    4.100000    4.616574    6.324915    7.718890   -0.102646    0.101956    0.467487
    4.200000    4.002866    4.705321    7.217056    0.001546   -0.169948    1.084336
    4.300000    5.285740    4.524434    7.848125    0.647815   -0.454014    1.756484
    4.400000    3.807978    4.127463    7.082856    0.073961   -0.609088    0.656716
    4.500000    3.763058    3.174209    5.847837    0.102708   -0.411354    0.769218
    4.600000    3.177360    3.240553    5.485395    0.469619    0.283992    0.094428
    4.700000    3.304107    5.201942    5.573404    0.498737   -0.707310   -0.134847
    4.800000    2.745283    4.300068    4.733718    0.254466   -0.522216   -0.362558
    4.900000    3.470649    4.094380    4.707283    0.189417   -0.576431   -0.373302
    5.000000    3.588311    3.874727    4.908651    0.292210   -0.211250   -0.452800
    5.100000    4.271557    4.168774    5.340966    0.180369   -0.521808   -0.315195
    5.200000    4.383509    4.234537    5.972438    0.287815   -0.238867   -0.954271
    5.300000    4.868118    3.862235    4.469761    0.056782    0.033814   -0.130471
    5.400000    4.205003    3.214949    4.764702   -0.107373   -0.128487   -0.037564
    5.500000    5.265918    3.030213    4.065527   -0.142642   -0.057517   -0.749030
    5.600000    4.994727    2.683989    4.011489   -0.488721   -0.283507   -0.464501
    5.700000    4.753575    3.011092    3.557804   -0.280140   -0.190289   -0.534642
    5.800000    4.433902    3.219347    4.323491   -0.121418   -0.330748   -0.669110
    5.900000    3.842424    2.847538    3.519399   -0.138979   -0.287726   -0.390667
    6.000000    3.532612    3.080475    3.581262   -0.236891   -0.113871   -0.421141
    6.100000    3.943166    3.316823    3.924038    0.230758   -0.347145   -0.728654
    6.200000    3.730149    3.309196    3.714137    0.374588   -0.016585   -0.761153
    6.300000    3.758715    3.033342    4.003032   -0.374492    0.089173   -0.402575
    6.400000    3.925652    3.355846    4.797006    0.122060   -0.259307   -0.342639
    6.500000    4.607867    3.238799    4.565323    0.090037   -0.220311   -0.180731
    6.600000    4.322650    2.993078    5.546406   -0.322420    0.231407   -0.286137
    6.700000    5.383471    3.645574    5.570643   -0.117848    0.152194   -0.075804
    6.800000    5.050472    3.336271    4.183302   -0.077436    0.258387   -0.121316
    6.900000    4.983618    3.894203    4.508858   -0.104901    0.288622   -0.065451
    7.000000    4.315679    3.976549    4.572659    0.106931    0.378461    0.244632
    7.100000    4.790301    5.112581    4.532564    0.479372    0.281481    0.074109
    7.200000    4.274521    5.600591    5.700203    0.247679    0.483319    1.090423
    7.300000    4.653388    6.132173    4.864617    0.178282    0.066338    0.637143
    7.400000    4.772142    5.384067    4.754291    0.321154   -0.501985    0.541749
    7.500000    3.992146    4.765354    4.548498   -0.125730   -0.189420    0.380129
    7.600000    4.464037    5.598010    4.960171   -0.411521   -0.437533   -0.218493
    7.700000    4.355658    4.878813    4.307324   -0.707366   -0.274561   -0.266233
    7.800000    3.503802    4.728053    3.836869   -0.309918    0.193888   -0.078873
    7.900000    2.937077    3.590052    3.379994   -0.256392   -0.005423   -0.077351
    8.000000    2.339084    3.497686    2.968171   -0.352255    0.151451   -0.083507
    8.100000    2.731522    3.752231    3.274427   -0.211397   -0.166411   -0.343136
    8.200000    2.985182    3.045512    3.306127   -0.077071   -0.170630   -0.334626
    8.300000    3.250388    3.414735    3.429283   -0.209629    0.355622   -0.355016
    8.400000    3.192264    3.406611    3.844857   -0.109115    0.125236   -0.378248
    8.500000    3.010128    3.395467    3.496395    0.087558    0.182572    0.053021
    8.600000    3.868453    3.426192    3.891355    0.114688    0.186600    0.012919
    8.700000    3.172961    2.831110    3.296277   -0.197359   -0.049398    0.231931
    8.800000    3.131651    3.236554    3.448859   -0.038331    0.244730    0.296635
    8.900000    2.826887    2.925703    3.005268   -0.216460    0.072061    0.234839
    9.000000    3.053139    2.468843    2.978837   -0.325955   -0.026600    0.631471
    9.100000    2.977704    3.236485    2.548436   -0.514218   -0.308262    0.519222
    9.200000    2.400880    2.132656    2.085489   -0.086794   -0.272657    0.571677
    9.300000    2.078607    2.363219    1.758031   -0.143479   -0.242434    0.402955
    9.400000    2.016518    1.821613    1.605690   -0.141597   -0.090814    0.369972
    9.500000    1.904293    1.297081    1.268208   -0.028621    0.002548    0.303468
    9.600000    1.796448    1.336732    1.151926    0.005324    0.017272    0.291185
    9.700000    1.750091    1.629081    1.179888    0.059646    0.084036    0.250723
    9.800000    1.731277    1.605775    1.239098    0.000749    0.064656    0.163954
    9.900000    1.800795    1.634612    1.478287   -0.009743   -0.020652    0.249547
   10.000000    1.929488    1.582040    1.489080   -0.016979   -0.014724    0.290813
   10.100000    2.288489    1.668114    1.425494   -0.158943    0.010868    0.331500
   10.200000    2.509461    1.727550    1.414425   -0.353232   -0.125315    0.447639
   10.300000    2.655125    1.909935    1.565712   -0.354735   -0.180985    0.480756
   10.400000    2.196842    1.762560    1.657396   -0.226080   -0.176153    0.374381
   10.500000    2.175207    1.742846    1.522019   -0.294574   -0.090311    0.395658
   10.600000    2.003895    1.807935    1.684133   -0.284367   -0.057262    0.384900
   10.700000    2.016908    2.021664    1.749659   -0.279193   -0.052027    0.316765
   10.800000    1.970767    1.907996    1.669425   -0.244732    0.015959    0.282141
   10.900000    2.140041    1.855838    1.747248   -0.209811   -0.078713    0.454119
   11.000000    2.009676    1.695060    1.617784   -0.078774    0.008393    0.336578
   11.100000    2.329834    1.851681    1.775329   -0.009123    0.059265    0.300993
   11.200000    2.335079    1.901397    1.634739   -0.039432    0.026592    0.240938
   11.300000    2.307541    1.900173    1.662731   -0.081778   -0.002384    0.166483
   11.400000    2.165690    1.842788    1.553785   -0.133673   -0.115213    0.106441
   11.500000    2.139653    1.795737    1.479973    0.000153    0.093025    0.057214
   11.600000    1.921948    1.919335    1.593117   -0.040854    0.020310    0.119032
   12.000000    1.419312    1.795628    1.606489    0.026198    0.124300   -0.075225
   12.500000    1.537108    1.630072    1.711317    0.087881    0.036748   -0.053051
   13.000000    1.641909    1.697868    1.592525   -0.031005    0.159275   -0.035396
   13.500000    1.375414    1.470606    1.420319    0.046852    0.102280    0.066129
   14.000000    1.186002    1.262638    1.308526   -0.058747    0.026857    0.000693
   14.500000    1.039317    0.963383    1.017704    0.061055   -0.036506    0.046345
   15.000000    0.830516    0.930417    0.907171   -0.026540    0.023688    0.038252
   15.500000    0.806269    0.913880    0.961361   -0.011839    0.007925    0.042018
   16.000000    0.852851    0.922379    0.941160   -0.013128    0.029524    0.038162
   16.500000    0.956532    0.943114    0.980013   -0.008892   -0.019891    0.033861
   17.000000    1.097927    1.157137    1.135868   -0.043653    0.031752    0.011023
   17.500000    1.174278    1.136875    1.126981   -0.087125    0.032069    0.011674
   18.000000    0.925535    1.037356    1.027295   -0.033082   -0.001956   -0.073177
   18.500000    1.021489    1.110325    1.094179   -0.020938    0.001412    0.044725
   19.000000    1.169684    1.024089    1.224548   -0.006068    0.057109   -0.025139
   19.500000    0.934262    0.973466    1.028905    0.049679   -0.019802   -0.028197
   20.000000    0.971083    1.089688    0.964687    0.071466   -0.037824   -0.045552
   20.500000    1.319989    1.340712    1.249654   -0.023882   -0.051239   -0.038811
   21.000000    1.211519    1.072419    1.265284    0.117342   -0.076053   -0.201533
   21.500000    1.466550    1.282902    1.691039    0.144992    0.030748   -0.393863
   22.000000    1.065827    1.132137    1.147160    0.015913   -0.051824   -0.120588
   22.500000    1.213512    1.358914    0.954288    0.088057   -0.001674    0.048136
   23.000000    2.248713    1.252543    1.236952    0.210111    0.046288    0.400073
   23.500000    1.117507    1.320263    1.250418    0.009238   -0.093979   -0.023661
   24.000000    1.175642    2.355056    2.073956   -0.211146   -0.038885    0.280408
   24.500000    1.292142    1.044233    1.305794    0.030254   -0.001434    0.054282
```

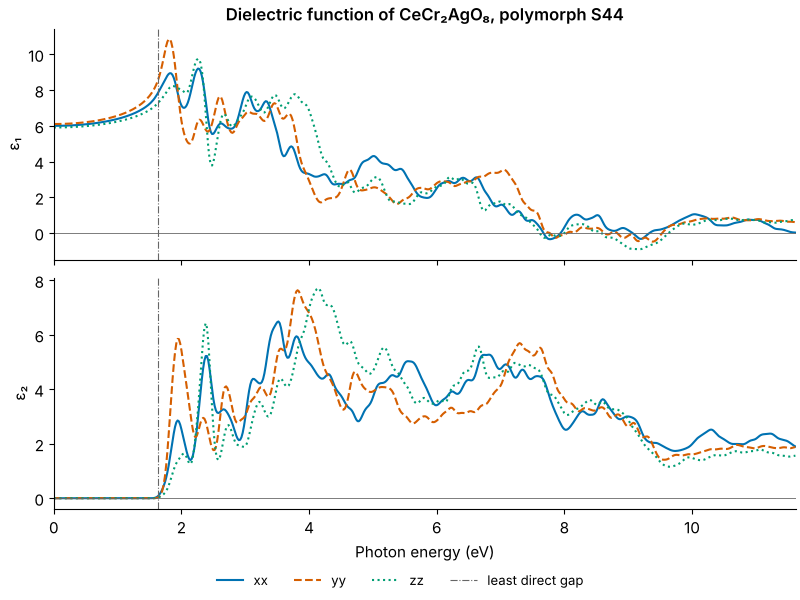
The real (top) and imaginary (bottom) diagonal parts of the dielectric tensor from independent transitions in r²SCAN+rVV10+U, with no correction to its gap, smoothed by 0.05 eV.

The table gives the tensor that results, in the axes above, each value as a mean over 0.02 eV. The complex index is n + ik = √ε, the absorption coefficient is α = 4πk/λ, and the reflectance face on is |(√ε − 1)/(√ε + 1)|². In the table n, k and α are those of the mean of the tensor's diagonal, and R is the mean over its three principal polarisations.

| Energy (eV) | ε₁ xx | ε₁ yy | ε₁ zz | ε₁ xy | ε₁ xz | ε₁ yz | ε₂ xx | ε₂ yy | ε₂ zz | ε₂ xy | ε₂ xz | ε₂ yz | n | k | α (1/µm) | R (%) |
| --- | --- | --- | --- | --- | --- | --- | --- | --- | --- | --- | --- | --- | --- | --- | --- | --- |
| 0.0 | 6.00 | 6.10 | 5.90 | 0.10 | 0.26 | 0.04 | 0.00 | 0.00 | 0.00 | 0.00 | 0.00 | 0.00 | 2.449 | 0.000 | 0.00 | 17.6 |
| 0.5 | 6.08 | 6.20 | 5.98 | 0.11 | 0.27 | 0.05 | 0.00 | 0.00 | 0.00 | 0.00 | 0.00 | 0.00 | 2.467 | 0.000 | 0.00 | 17.9 |
| 0.7 | 6.17 | 6.30 | 6.05 | 0.12 | 0.29 | 0.06 | 0.00 | 0.00 | 0.00 | 0.00 | 0.00 | 0.00 | 2.485 | 0.000 | 0.00 | 18.1 |
| 0.8 | 6.23 | 6.37 | 6.10 | 0.13 | 0.30 | 0.06 | 0.00 | 0.00 | 0.00 | 0.00 | 0.00 | 0.00 | 2.497 | 0.000 | 0.00 | 18.3 |
| 0.9 | 6.30 | 6.46 | 6.16 | 0.14 | 0.31 | 0.07 | 0.00 | 0.00 | 0.00 | 0.00 | 0.00 | 0.00 | 2.511 | 0.000 | 0.00 | 18.5 |
| 1.0 | 6.38 | 6.56 | 6.23 | 0.15 | 0.33 | 0.08 | 0.00 | 0.00 | 0.00 | 0.00 | 0.00 | 0.00 | 2.529 | 0.000 | 0.00 | 18.7 |
| 1.1 | 6.49 | 6.69 | 6.32 | 0.16 | 0.35 | 0.09 | 0.00 | 0.00 | 0.00 | 0.00 | 0.00 | 0.00 | 2.549 | 0.000 | 0.00 | 19.0 |
| 1.2 | 6.61 | 6.84 | 6.42 | 0.18 | 0.38 | 0.11 | 0.00 | 0.00 | 0.00 | 0.00 | 0.00 | 0.00 | 2.574 | 0.000 | 0.00 | 19.4 |
| 1.3 | 6.76 | 7.04 | 6.54 | 0.21 | 0.41 | 0.13 | 0.00 | 0.00 | 0.00 | 0.00 | 0.00 | 0.00 | 2.604 | 0.000 | 0.00 | 19.8 |
| 1.4 | 6.95 | 7.30 | 6.69 | 0.25 | 0.46 | 0.16 | 0.00 | 0.00 | 0.00 | 0.00 | 0.00 | 0.00 | 2.642 | 0.000 | 0.00 | 20.3 |
| 1.5 | 7.21 | 7.65 | 6.87 | 0.31 | 0.52 | 0.21 | 0.00 | 0.00 | 0.00 | 0.00 | 0.00 | 0.00 | 2.692 | 0.000 | 0.00 | 20.9 |
| 1.6 | 7.60 | 8.19 | 7.14 | 0.41 | 0.64 | 0.30 | 0.00 | 0.00 | 0.00 | 0.00 | 0.00 | 0.00 | 2.764 | 0.000 | 0.00 | 21.9 |
| 1.7 | 8.35 | 9.33 | 7.57 | 0.68 | 0.89 | 0.53 | 0.24 | 0.05 | 0.08 | 0.05 | 0.12 | 0.03 | 2.901 | 0.021 | 0.37 | 23.6 |
| 1.8 | 9.07 | 11.48 | 8.13 | 0.92 | 1.09 | 0.95 | 1.10 | 1.99 | 0.33 | 0.68 | 0.39 | 0.38 | 3.098 | 0.184 | 3.36 | 26.0 |
| 1.9 | 8.82 | 9.66 | 8.20 | 0.55 | 0.57 | 0.36 | 2.81 | 5.41 | 1.29 | 1.42 | 1.01 | 1.44 | 3.028 | 0.523 | 10.08 | 26.8 |
| 2.0 | 6.86 | 6.05 | 8.18 | -0.29 | 0.29 | -0.84 | 2.49 | 4.73 | 1.28 | 1.27 | 0.29 | 0.47 | 2.703 | 0.523 | 10.61 | 23.7 |
| 2.1 | 6.95 | 4.95 | 7.37 | -1.19 | 0.32 | -0.85 | 1.53 | 3.83 | 1.27 | 0.98 | 0.51 | 0.87 | 2.570 | 0.430 | 9.15 | 22.0 |
| 2.2 | 8.92 | 5.31 | 9.67 | -0.68 | 1.40 | -0.59 | 1.41 | 1.36 | 1.52 | 0.17 | 0.68 | 0.18 | 2.834 | 0.252 | 5.63 | 22.7 |
| 2.3 | 9.68 | 6.52 | 9.99 | -0.93 | 1.42 | -0.65 | 4.07 | 3.06 | 4.14 | -0.62 | 1.74 | 0.35 | 3.020 | 0.622 | 14.51 | 26.5 |
| 2.4 | 6.81 | 5.25 | 5.08 | 0.49 | -0.31 | -0.13 | 6.20 | 2.95 | 7.83 | -0.51 | 3.78 | -0.54 | 2.623 | 1.078 | 26.23 | 26.4 |
| 2.5 | 5.54 | 6.30 | 3.77 | 0.62 | -2.10 | -0.38 | 3.29 | 1.67 | 1.80 | -0.06 | 0.80 | 0.20 | 2.332 | 0.483 | 12.24 | 18.8 |
| 2.6 | 6.40 | 8.36 | 6.37 | 0.86 | -1.24 | -0.12 | 3.03 | 2.68 | 1.04 | 1.17 | -0.04 | -0.25 | 2.687 | 0.419 | 11.03 | 21.7 |
| 2.7 | 5.80 | 6.15 | 6.68 | -0.85 | -0.69 | -0.50 | 3.25 | 4.44 | 2.89 | 1.50 | -0.11 | 0.06 | 2.584 | 0.683 | 18.69 | 22.9 |
| 2.8 | 5.79 | 5.21 | 5.66 | -1.22 | -0.53 | -0.42 | 2.85 | 3.37 | 2.27 | 0.52 | 0.28 | -0.09 | 2.428 | 0.583 | 16.53 | 20.1 |
| 2.9 | 6.57 | 6.70 | 6.60 | -1.74 | -0.47 | -0.55 | 1.92 | 2.84 | 1.99 | -0.34 | 0.19 | -0.69 | 2.609 | 0.431 | 12.66 | 20.7 |
| 3.0 | 8.12 | 6.74 | 6.94 | -0.76 | -0.76 | 0.18 | 2.84 | 2.74 | 1.67 | -0.56 | 0.29 | -0.33 | 2.732 | 0.442 | 13.44 | 22.5 |
| 3.1 | 7.19 | 6.40 | 7.80 | 0.37 | -0.89 | 0.60 | 4.95 | 3.84 | 2.96 | -1.13 | 0.59 | 0.20 | 2.763 | 0.709 | 22.26 | 25.0 |
| 3.2 | 6.82 | 6.76 | 7.43 | -0.03 | -1.43 | -0.71 | 4.44 | 4.17 | 3.76 | 0.16 | -0.22 | 0.15 | 2.751 | 0.750 | 24.32 | 24.8 |
| 3.3 | 7.60 | 5.94 | 6.54 | -0.27 | -1.20 | 0.22 | 4.00 | 3.99 | 3.09 | -0.14 | -0.66 | -0.34 | 2.678 | 0.690 | 23.07 | 23.4 |
| 3.4 | 6.95 | 7.06 | 7.48 | -0.36 | -0.66 | 0.07 | 6.23 | 3.41 | 2.77 | -0.10 | -0.93 | 0.04 | 2.778 | 0.745 | 25.67 | 25.2 |
| 3.5 | 6.40 | 7.55 | 8.09 | -0.38 | -0.39 | 0.06 | 6.21 | 5.48 | 4.26 | -0.71 | -1.62 | 0.25 | 2.864 | 0.928 | 32.91 | 27.5 |
| 3.6 | 3.70 | 6.06 | 6.79 | 0.40 | 1.16 | -0.07 | 5.10 | 5.08 | 4.04 | -0.55 | -0.88 | 0.45 | 2.529 | 0.937 | 34.19 | 25.1 |
| 3.7 | 4.93 | 7.05 | 7.66 | 0.23 | 0.71 | -0.30 | 4.79 | 6.03 | 3.92 | -0.31 | -0.34 | 0.48 | 2.714 | 0.905 | 33.93 | 26.0 |
| 3.8 | 4.23 | 5.57 | 8.13 | 0.21 | 1.43 | -0.69 | 6.16 | 7.86 | 4.94 | 0.29 | -0.12 | 0.44 | 2.709 | 1.167 | 44.93 | 29.2 |
| 3.9 | 3.33 | 3.80 | 7.05 | 0.43 | 0.95 | -0.81 | 5.26 | 7.31 | 5.69 | -0.30 | 0.64 | -0.82 | 2.493 | 1.221 | 48.26 | 27.5 |
| 4.0 | 3.35 | 2.91 | 6.97 | 0.02 | 0.28 | 0.20 | 4.92 | 6.90 | 7.04 | -0.02 | 0.80 | -0.28 | 2.459 | 1.279 | 51.84 | 27.9 |
| 4.1 | 3.10 | 1.95 | 5.79 | 0.15 | 0.30 | -0.32 | 4.56 | 6.27 | 7.58 | -0.10 | 0.52 | 0.11 | 2.317 | 1.325 | 55.04 | 27.6 |
| 4.2 | 3.24 | 1.49 | 3.70 | 0.45 | 0.16 | -0.65 | 4.08 | 4.80 | 7.34 | -0.01 | 1.11 | -0.17 | 2.110 | 1.281 | 54.53 | 25.4 |
| 4.3 | 3.46 | 2.01 | 4.20 | 0.40 | -0.09 | -0.11 | 5.11 | 4.52 | 7.67 | 0.64 | 1.59 | -0.44 | 2.217 | 1.301 | 56.68 | 25.7 |
| 4.4 | 2.52 | 1.95 | 2.81 | -0.05 | -0.95 | -0.20 | 3.88 | 4.11 | 7.04 | 0.09 | 0.67 | -0.55 | 2.000 | 1.253 | 55.88 | 24.0 |
| 4.5 | 2.77 | 2.35 | 2.49 | 0.09 | -0.69 | 0.11 | 3.77 | 3.16 | 5.90 | 0.10 | 0.77 | -0.40 | 1.938 | 1.104 | 50.34 | 21.1 |
| 4.6 | 2.85 | 3.65 | 3.32 | 0.11 | -1.06 | -0.15 | 3.21 | 3.25 | 5.54 | 0.46 | 0.12 | 0.30 | 2.054 | 0.974 | 45.41 | 20.0 |
| 4.7 | 2.71 | 3.04 | 1.91 | -0.07 | -0.82 | -0.39 | 3.29 | 5.16 | 5.53 | 0.48 | -0.11 | -0.64 | 1.983 | 1.175 | 55.96 | 22.9 |
| 4.8 | 3.97 | 2.29 | 2.57 | -0.20 | -0.98 | -0.10 | 2.74 | 4.29 | 4.74 | 0.25 | -0.37 | -0.52 | 1.980 | 0.990 | 48.17 | 20.2 |
| 4.9 | 4.03 | 2.46 | 2.52 | 0.03 | -0.43 | -0.06 | 3.46 | 4.08 | 4.68 | 0.19 | -0.37 | -0.59 | 2.008 | 1.015 | 50.39 | 20.6 |
| 5.0 | 4.55 | 2.68 | 3.17 | -0.31 | -0.17 | 0.33 | 3.60 | 3.89 | 4.84 | 0.31 | -0.41 | -0.21 | 2.103 | 0.977 | 49.52 | 20.9 |
| 5.1 | 3.92 | 2.57 | 3.22 | -0.29 | -0.69 | -0.12 | 4.35 | 4.21 | 5.38 | 0.18 | -0.31 | -0.51 | 2.110 | 1.102 | 56.94 | 22.5 |
| 5.2 | 3.82 | 2.19 | 2.10 | -0.22 | -0.26 | 0.36 | 4.33 | 4.16 | 5.84 | 0.28 | -0.94 | -0.26 | 2.024 | 1.180 | 62.20 | 23.2 |
| 5.3 | 3.59 | 1.86 | 1.64 | -0.61 | 0.13 | 0.29 | 4.79 | 3.90 | 4.54 | 0.09 | -0.14 | 0.02 | 1.919 | 1.149 | 61.73 | 22.5 |
| 5.4 | 3.59 | 1.60 | 1.83 | -0.62 | -0.51 | -0.10 | 4.28 | 3.21 | 4.77 | -0.07 | -0.06 | -0.14 | 1.877 | 1.088 | 59.55 | 21.2 |
| 5.5 | 3.38 | 1.97 | 1.80 | -0.39 | -0.53 | -0.22 | 5.25 | 3.05 | 4.07 | -0.12 | -0.76 | -0.06 | 1.891 | 1.091 | 60.82 | 20.6 |
| 5.6 | 3.05 | 2.14 | 1.60 | -0.39 | -0.04 | 0.34 | 4.98 | 2.67 | 3.92 | -0.48 | -0.49 | -0.27 | 1.835 | 1.051 | 59.64 | 19.6 |
| 5.7 | 2.28 | 2.64 | 2.23 | -0.37 | 0.15 | 0.02 | 4.76 | 3.02 | 3.53 | -0.27 | -0.51 | -0.19 | 1.850 | 1.019 | 58.84 | 19.1 |
| 5.8 | 2.01 | 2.51 | 2.07 | -0.12 | 0.09 | -0.02 | 4.39 | 3.18 | 4.22 | -0.14 | -0.63 | -0.32 | 1.829 | 1.074 | 63.13 | 20.0 |
| 5.9 | 1.96 | 2.39 | 2.30 | 0.24 | 0.09 | 0.14 | 3.81 | 2.82 | 3.51 | -0.14 | -0.38 | -0.29 | 1.769 | 0.955 | 57.13 | 17.6 |
| 6.0 | 2.68 | 2.88 | 2.79 | 0.12 | -0.03 | 0.10 | 3.49 | 3.02 | 3.57 | -0.20 | -0.43 | -0.11 | 1.890 | 0.889 | 54.05 | 17.3 |
| 6.1 | 2.75 | 3.01 | 2.50 | 0.15 | 0.22 | 0.36 | 3.93 | 3.34 | 3.94 | 0.22 | -0.69 | -0.36 | 1.923 | 0.972 | 60.09 | 19.1 |
| 6.2 | 3.14 | 3.12 | 3.64 | -0.45 | 0.35 | 0.23 | 3.89 | 3.40 | 3.86 | 0.37 | -0.74 | -0.03 | 2.033 | 0.914 | 57.44 | 19.2 |
| 6.3 | 2.63 | 2.47 | 2.74 | -0.04 | 0.46 | 0.10 | 3.75 | 3.01 | 4.00 | -0.36 | -0.38 | 0.08 | 1.878 | 0.956 | 61.02 | 18.4 |
| 6.4 | 3.24 | 2.75 | 3.15 | -0.04 | 0.57 | 0.14 | 3.90 | 3.29 | 4.67 | 0.12 | -0.35 | -0.25 | 2.005 | 0.987 | 64.00 | 19.9 |
| 6.5 | 2.88 | 3.23 | 2.65 | -0.49 | 0.63 | 0.46 | 4.60 | 3.29 | 4.58 | 0.03 | -0.17 | -0.21 | 2.000 | 1.039 | 68.46 | 21.0 |
| 6.6 | 3.13 | 2.96 | 2.91 | -0.15 | 0.32 | 0.33 | 4.30 | 2.98 | 5.48 | -0.31 | -0.28 | 0.22 | 2.026 | 1.050 | 70.27 | 20.8 |
| 6.7 | 2.66 | 3.10 | 1.03 | -0.07 | 0.89 | 0.24 | 5.41 | 3.63 | 5.59 | -0.12 | -0.09 | 0.16 | 1.955 | 1.248 | 84.74 | 24.7 |
| 6.8 | 2.32 | 3.46 | 1.66 | 0.10 | 0.49 | 0.18 | 5.15 | 3.37 | 4.20 | -0.10 | -0.12 | 0.26 | 1.923 | 1.103 | 76.01 | 21.7 |
| 6.9 | 1.36 | 3.41 | 1.65 | 0.07 | 0.45 | 0.05 | 5.01 | 3.87 | 4.48 | -0.10 | -0.05 | 0.27 | 1.882 | 1.183 | 82.76 | 23.1 |
| 7.0 | 1.74 | 3.27 | 2.06 | 0.13 | 0.72 | 0.05 | 4.37 | 3.98 | 4.58 | 0.11 | 0.24 | 0.36 | 1.907 | 1.131 | 80.24 | 22.1 |
| 7.1 | 1.28 | 3.46 | 1.38 | -0.09 | 0.35 | -0.10 | 4.82 | 5.08 | 4.51 | 0.49 | 0.06 | 0.28 | 1.906 | 1.260 | 90.68 | 24.5 |
| 7.2 | 0.81 | 2.84 | 1.44 | -0.71 | 0.93 | -0.51 | 4.26 | 5.52 | 5.55 | 0.22 | 1.01 | 0.43 | 1.882 | 1.358 | 99.08 | 27.0 |
| 7.3 | 1.45 | 2.16 | 1.26 | -0.33 | -0.06 | -0.50 | 4.67 | 6.10 | 4.88 | 0.14 | 0.65 | 0.05 | 1.883 | 1.386 | 102.55 | 26.4 |
| 7.4 | 0.32 | 1.75 | 1.08 | -0.24 | -0.18 | -0.29 | 4.73 | 5.38 | 4.75 | 0.29 | 0.51 | -0.52 | 1.749 | 1.416 | 106.23 | 27.0 |
| 7.5 | 0.79 | 1.21 | 0.43 | -0.83 | -0.32 | -0.34 | 4.07 | 4.80 | 4.57 | -0.10 | 0.36 | -0.22 | 1.637 | 1.368 | 103.97 | 26.3 |
| 7.6 | 0.61 | 1.45 | 0.24 | -0.45 | -0.50 | 0.08 | 4.42 | 5.57 | 4.91 | -0.43 | -0.23 | -0.48 | 1.701 | 1.459 | 112.35 | 28.2 |
| 7.7 | -0.29 | -0.08 | -0.37 | -0.26 | 0.24 | 0.63 | 4.35 | 4.85 | 4.24 | -0.67 | -0.25 | -0.31 | 1.456 | 1.539 | 120.08 | 30.7 |
| 7.8 | -0.36 | 0.26 | 0.16 | 0.10 | 0.16 | 0.19 | 3.52 | 4.85 | 3.85 | -0.35 | -0.06 | 0.17 | 1.431 | 1.423 | 112.52 | 28.0 |
| 7.9 | -0.16 | 0.01 | -0.10 | -0.13 | 0.02 | 0.11 | 2.93 | 3.60 | 3.38 | -0.26 | -0.07 | 0.00 | 1.268 | 1.301 | 104.19 | 25.9 |
| 8.0 | 0.27 | -0.27 | -0.15 | 0.19 | -0.02 | -0.14 | 2.36 | 3.54 | 2.99 | -0.33 | -0.08 | 0.15 | 1.207 | 1.226 | 99.44 | 23.9 |
| 8.1 | 0.79 | 0.17 | 0.38 | 0.00 | -0.03 | 0.12 | 2.71 | 3.71 | 3.25 | -0.20 | -0.34 | -0.17 | 1.361 | 1.185 | 97.26 | 21.8 |
| 8.2 | 1.00 | -0.03 | 0.48 | 0.23 | 0.15 | 0.40 | 3.01 | 3.09 | 3.30 | -0.08 | -0.34 | -0.16 | 1.351 | 1.159 | 96.34 | 21.7 |
| 8.3 | 0.77 | 0.33 | 0.65 | -0.10 | 0.40 | 0.14 | 3.29 | 3.43 | 3.45 | -0.20 | -0.35 | 0.35 | 1.418 | 1.196 | 100.59 | 22.2 |
| 8.4 | 0.98 | 0.32 | 0.38 | 0.01 | 0.38 | 0.08 | 3.18 | 3.40 | 3.83 | -0.12 | -0.38 | 0.11 | 1.428 | 1.216 | 103.49 | 22.6 |
| 8.5 | 1.08 | 0.36 | 0.01 | 0.06 | 0.85 | 0.04 | 3.01 | 3.34 | 3.45 | 0.08 | 0.05 | 0.18 | 1.376 | 1.187 | 102.25 | 23.0 |
| 8.6 | 0.53 | -0.01 | -0.16 | -0.03 | 0.70 | -0.02 | 3.88 | 3.44 | 3.89 | 0.11 | 0.01 | 0.21 | 1.389 | 1.345 | 117.23 | 26.5 |
| 8.7 | 0.24 | -0.25 | -0.18 | -0.35 | 0.83 | -0.16 | 3.20 | 2.86 | 3.29 | -0.19 | 0.23 | -0.02 | 1.237 | 1.261 | 111.15 | 26.3 |
| 8.8 | 0.09 | 0.16 | -0.29 | -0.12 | 0.43 | -0.12 | 3.08 | 3.19 | 3.41 | -0.04 | 0.28 | 0.24 | 1.267 | 1.272 | 113.47 | 25.3 |
| 8.9 | 0.41 | -0.35 | -0.60 | -0.31 | 0.59 | -0.15 | 2.83 | 2.97 | 3.05 | -0.23 | 0.26 | 0.05 | 1.177 | 1.252 | 112.95 | 26.4 |
| 9.0 | 0.18 | -0.10 | -0.94 | -0.08 | 0.40 | -0.19 | 3.06 | 2.48 | 2.98 | -0.33 | 0.64 | -0.02 | 1.133 | 1.253 | 114.33 | 26.9 |
| 9.1 | -0.12 | -0.35 | -0.95 | 0.07 | 0.20 | -0.20 | 2.98 | 3.22 | 2.56 | -0.51 | 0.54 | -0.31 | 1.115 | 1.309 | 120.71 | 28.9 |
| 9.2 | -0.59 | -0.50 | -1.04 | 0.28 | -0.02 | -0.04 | 2.41 | 2.15 | 2.10 | -0.10 | 0.58 | -0.27 | 0.901 | 1.232 | 114.92 | 30.6 |
| 9.3 | -0.09 | -0.21 | -0.73 | 0.17 | -0.04 | 0.15 | 2.10 | 2.44 | 1.78 | -0.16 | 0.41 | -0.27 | 0.947 | 1.112 | 104.82 | 25.2 |
| 9.4 | 0.16 | -0.53 | -0.58 | 0.16 | 0.02 | 0.18 | 2.02 | 1.85 | 1.61 | -0.14 | 0.37 | -0.09 | 0.877 | 1.041 | 99.21 | 24.5 |
| 9.5 | 0.13 | -0.12 | -0.47 | 0.13 | -0.04 | 0.14 | 1.91 | 1.31 | 1.28 | -0.03 | 0.31 | 0.00 | 0.823 | 0.910 | 87.64 | 21.7 |
| 9.6 | 0.29 | 0.20 | -0.13 | 0.08 | -0.04 | 0.10 | 1.81 | 1.34 | 1.15 | 0.00 | 0.29 | 0.02 | 0.884 | 0.811 | 78.89 | 16.6 |
| 9.7 | 0.45 | 0.43 | 0.19 | 0.04 | -0.03 | 0.06 | 1.74 | 1.61 | 1.17 | 0.06 | 0.25 | 0.08 | 0.976 | 0.772 | 75.91 | 13.5 |
| 9.8 | 0.68 | 0.41 | 0.44 | -0.04 | 0.05 | -0.01 | 1.74 | 1.61 | 1.24 | 0.00 | 0.16 | 0.06 | 1.029 | 0.742 | 73.72 | 11.9 |
| 9.9 | 0.85 | 0.65 | 0.54 | -0.10 | 0.13 | -0.05 | 1.81 | 1.63 | 1.48 | -0.01 | 0.25 | -0.02 | 1.109 | 0.740 | 74.27 | 11.4 |
| 10.0 | 1.06 | 0.66 | 0.41 | -0.20 | 0.10 | 0.02 | 1.93 | 1.58 | 1.49 | -0.02 | 0.29 | -0.01 | 1.123 | 0.742 | 75.24 | 11.6 |
| 10.1 | 0.99 | 0.79 | 0.52 | -0.23 | 0.12 | -0.09 | 2.27 | 1.66 | 1.42 | -0.16 | 0.34 | 0.01 | 1.163 | 0.768 | 78.57 | 11.9 |
| 10.2 | 0.88 | 0.79 | 0.71 | -0.12 | 0.06 | -0.07 | 2.46 | 1.72 | 1.41 | -0.33 | 0.44 | -0.12 | 1.187 | 0.786 | 81.27 | 11.9 |
| 10.3 | 0.69 | 0.79 | 0.75 | -0.06 | -0.01 | -0.04 | 2.67 | 1.89 | 1.56 | -0.35 | 0.48 | -0.17 | 1.207 | 0.845 | 88.16 | 13.2 |
| 10.4 | 0.45 | 0.85 | 0.70 | 0.01 | -0.05 | 0.09 | 2.21 | 1.77 | 1.66 | -0.22 | 0.38 | -0.18 | 1.154 | 0.815 | 85.88 | 12.8 |
| 10.5 | 0.42 | 0.76 | 0.78 | 0.04 | -0.11 | 0.16 | 2.17 | 1.75 | 1.53 | -0.29 | 0.39 | -0.09 | 1.137 | 0.800 | 85.13 | 12.5 |
| 10.6 | 0.45 | 0.89 | 0.81 | 0.08 | -0.13 | 0.11 | 2.00 | 1.82 | 1.69 | -0.28 | 0.38 | -0.05 | 1.159 | 0.791 | 85.02 | 12.3 |
| 10.7 | 0.58 | 0.78 | 0.71 | 0.09 | -0.15 | 0.10 | 2.02 | 2.02 | 1.77 | -0.28 | 0.31 | -0.05 | 1.172 | 0.826 | 89.61 | 13.1 |
| 10.8 | 0.63 | 0.70 | 0.71 | 0.25 | -0.09 | 0.08 | 1.97 | 1.90 | 1.67 | -0.24 | 0.28 | 0.02 | 1.151 | 0.802 | 87.76 | 12.7 |
| 10.9 | 0.81 | 0.74 | 0.77 | 0.26 | -0.10 | 0.12 | 2.14 | 1.87 | 1.75 | -0.21 | 0.45 | -0.08 | 1.193 | 0.805 | 88.90 | 12.5 |
| 11.0 | 0.79 | 0.78 | 0.78 | 0.23 | -0.30 | 0.17 | 2.03 | 1.71 | 1.64 | -0.08 | 0.33 | 0.01 | 1.171 | 0.765 | 85.30 | 11.8 |
| 11.1 | 0.61 | 0.78 | 0.55 | 0.25 | -0.32 | 0.04 | 2.34 | 1.87 | 1.78 | -0.01 | 0.30 | 0.05 | 1.171 | 0.851 | 95.74 | 13.9 |
| 11.2 | 0.54 | 0.70 | 0.66 | 0.03 | -0.34 | 0.10 | 2.33 | 1.89 | 1.63 | -0.04 | 0.24 | 0.03 | 1.159 | 0.842 | 95.53 | 13.7 |
| 11.3 | 0.15 | 0.65 | 0.51 | 0.11 | -0.40 | 0.04 | 2.29 | 1.89 | 1.65 | -0.08 | 0.16 | -0.01 | 1.103 | 0.881 | 100.95 | 15.3 |
| 11.4 | 0.22 | 0.72 | 0.66 | 0.12 | -0.34 | 0.17 | 2.17 | 1.85 | 1.56 | -0.14 | 0.11 | -0.12 | 1.111 | 0.837 | 96.73 | 14.1 |
| 11.5 | 0.12 | 0.59 | 0.64 | 0.21 | -0.27 | 0.16 | 2.14 | 1.80 | 1.49 | 0.01 | 0.06 | 0.10 | 1.076 | 0.840 | 97.93 | 14.5 |
| 11.6 | 0.03 | 0.65 | 0.74 | 0.05 | -0.31 | 0.12 | 1.92 | 1.91 | 1.59 | -0.04 | 0.12 | 0.03 | 1.081 | 0.835 | 98.20 | 14.6 |
| 12.0 | 0.18 | 0.65 | 0.76 | 0.06 | -0.21 | 0.04 | 1.42 | 1.79 | 1.61 | 0.02 | -0.07 | 0.12 | 1.054 | 0.762 | 92.73 | 12.9 |
| 12.5 | 0.70 | 0.70 | 0.50 | 0.23 | -0.08 | -0.02 | 1.54 | 1.63 | 1.71 | 0.08 | -0.06 | 0.04 | 1.091 | 0.747 | 94.60 | 11.7 |
| 13.0 | 0.45 | 0.26 | 0.57 | 0.05 | -0.03 | 0.01 | 1.63 | 1.69 | 1.58 | -0.03 | -0.04 | 0.15 | 1.028 | 0.795 | 104.74 | 13.3 |
| 13.5 | 0.29 | 0.34 | 0.48 | 0.02 | -0.02 | 0.08 | 1.38 | 1.48 | 1.43 | 0.04 | 0.06 | 0.10 | 0.960 | 0.744 | 101.80 | 12.7 |
| 14.0 | 0.34 | 0.22 | 0.40 | 0.08 | -0.06 | -0.07 | 1.19 | 1.26 | 1.31 | -0.06 | 0.01 | 0.03 | 0.898 | 0.697 | 98.94 | 12.2 |
| 14.5 | 0.39 | 0.44 | 0.53 | 0.04 | -0.09 | 0.02 | 1.04 | 0.97 | 1.03 | 0.06 | 0.05 | -0.03 | 0.884 | 0.573 | 84.20 | 8.9 |
| 15.0 | 0.55 | 0.70 | 0.63 | 0.03 | -0.05 | 0.01 | 0.83 | 0.93 | 0.91 | -0.03 | 0.04 | 0.02 | 0.926 | 0.479 | 72.86 | 6.0 |
| 15.5 | 0.68 | 0.73 | 0.76 | 0.02 | -0.11 | 0.02 | 0.81 | 0.91 | 0.96 | -0.01 | 0.04 | 0.01 | 0.969 | 0.461 | 72.47 | 5.3 |
| 16.0 | 0.84 | 0.81 | 0.80 | -0.01 | -0.08 | -0.02 | 0.85 | 0.92 | 0.95 | -0.01 | 0.04 | 0.03 | 1.010 | 0.449 | 72.86 | 4.8 |
| 16.5 | 0.97 | 0.94 | 0.91 | 0.00 | -0.14 | -0.04 | 0.95 | 0.94 | 0.98 | -0.01 | 0.03 | -0.02 | 1.069 | 0.449 | 75.08 | 4.7 |
| 17.0 | 1.03 | 0.93 | 0.86 | 0.01 | -0.10 | 0.04 | 1.10 | 1.16 | 1.13 | -0.04 | 0.01 | 0.03 | 1.098 | 0.516 | 88.84 | 6.0 |
| 17.5 | 0.73 | 0.80 | 0.89 | 0.01 | -0.07 | -0.03 | 1.18 | 1.14 | 1.12 | -0.09 | 0.01 | 0.03 | 1.050 | 0.545 | 96.59 | 6.7 |
| 18.0 | 0.88 | 0.83 | 0.97 | 0.12 | -0.13 | 0.04 | 0.93 | 1.04 | 1.03 | -0.03 | -0.07 | 0.00 | 1.057 | 0.472 | 86.06 | 5.2 |
| 18.5 | 0.88 | 1.01 | 0.96 | 0.02 | 0.01 | -0.08 | 1.02 | 1.12 | 1.10 | -0.02 | 0.05 | 0.00 | 1.092 | 0.494 | 92.55 | 5.5 |
| 19.0 | 0.84 | 0.89 | 0.90 | 0.07 | -0.14 | -0.01 | 1.18 | 1.03 | 1.23 | -0.01 | -0.02 | 0.06 | 1.077 | 0.533 | 102.58 | 6.4 |
| 19.5 | 0.84 | 0.94 | 0.73 | 0.11 | -0.15 | -0.02 | 0.94 | 0.99 | 1.03 | 0.06 | -0.03 | -0.02 | 1.033 | 0.477 | 94.32 | 5.4 |
| 20.0 | 1.19 | 1.21 | 1.01 | 0.11 | -0.16 | -0.04 | 0.97 | 1.08 | 0.96 | 0.07 | -0.04 | -0.04 | 1.152 | 0.436 | 88.42 | 4.5 |
| 20.5 | 1.01 | 0.93 | 0.98 | 0.11 | -0.13 | -0.05 | 1.33 | 1.34 | 1.25 | -0.02 | -0.04 | -0.05 | 1.140 | 0.573 | 119.16 | 7.2 |
| 21.0 | 1.47 | 0.90 | 1.04 | 0.20 | -0.27 | -0.07 | 1.22 | 1.07 | 1.26 | 0.12 | -0.20 | -0.08 | 1.180 | 0.502 | 106.90 | 6.0 |
| 21.5 | 0.39 | 0.79 | 0.85 | -0.03 | -0.21 | 0.11 | 1.51 | 1.30 | 1.70 | 0.16 | -0.39 | 0.04 | 1.079 | 0.696 | 151.67 | 10.5 |
| 22.0 | 0.25 | 0.68 | 0.04 | -0.04 | 0.50 | 0.10 | 1.07 | 1.13 | 1.15 | 0.02 | -0.12 | -0.05 | 0.863 | 0.648 | 144.59 | 13.2 |
| 22.5 | 0.74 | 0.97 | 0.48 | -0.01 | 0.34 | 0.03 | 1.21 | 1.36 | 0.95 | 0.09 | 0.05 | 0.00 | 1.027 | 0.572 | 130.39 | 8.4 |
| 23.0 | -0.32 | 0.85 | 0.41 | -0.18 | -0.20 | 0.08 | 2.22 | 1.25 | 1.23 | 0.20 | 0.40 | 0.04 | 0.978 | 0.801 | 186.80 | 14.1 |
| 23.5 | -0.05 | 0.64 | 0.63 | -0.16 | 0.09 | -0.07 | 1.12 | 1.32 | 1.25 | 0.01 | -0.02 | -0.09 | 0.923 | 0.666 | 158.71 | 12.2 |
| 24.0 | 0.08 | -0.59 | -0.19 | 0.04 | -0.01 | 0.04 | 1.17 | 2.33 | 2.08 | -0.21 | 0.28 | -0.03 | 0.906 | 1.027 | 249.72 | 22.2 |
| 24.5 | 0.24 | -0.62 | -0.38 | 0.03 | -0.12 | 0.01 | 1.29 | 1.04 | 1.29 | 0.03 | 0.05 | -0.01 | 0.699 | 0.862 | 214.05 | 24.4 |

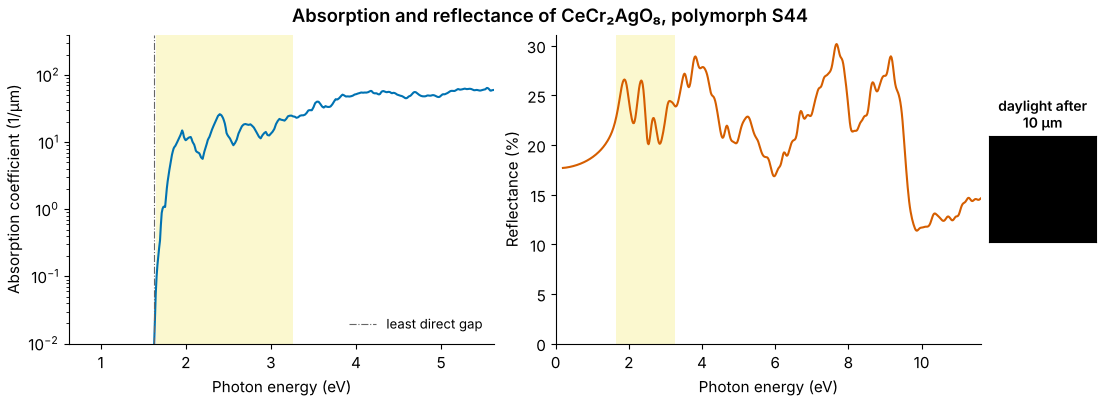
The absorption coefficient of the mean permittivity (left), and the reflectance face on as a mean over polarisations, smoothed by 0.05 eV (middle), with no correction to its gap. Yellow marks the visible range. The square is the colour of daylight after 10 µm of the crystal, with no loss to reflection.

Daylight that has passed 10 µm of the crystal has the CIELAB coordinates L* 0, a* 0, b* 0, which is black. Daylight and the eye are the CIE's standards, D65 and the observer of 1931.

These are the most prominent peaks of the mean ε₂ between bands below 12 eV, after smoothing by 0.1 eV. The shares are those of the transitions within 0.25 eV of each, by the shells on which they start and end.

| Energy (eV) | ε₂ | Largest shares |
| --- | --- | --- |
| 2.38 | 3.86 | Ag d → Cr d 38%, O p → Cr d 18% and Ag d → O p 14% |
| 3.94 | 6.21 | O p → Cr d 39%, Ag d → Cr d 19% and O p → O p 16% |
| 7.32 | 4.99 | O p → Cr d 39% and O p → O p 20% |

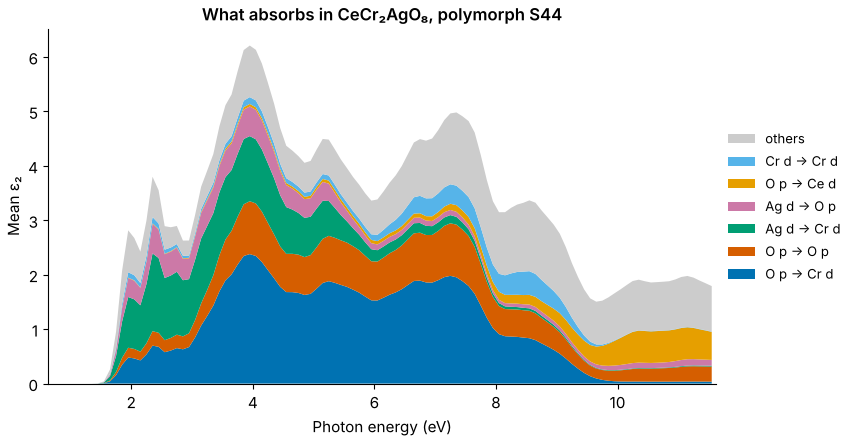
The mean ε₂, with no correction to its gap, smoothed by 0.1 eV and split by the shells on which its transitions start and end. The shares are those at the coarser mesh's points, by the states' weights in the atoms' spheres.

#### Energy loss and films

A fast electron loses energy in proportion to −Im(1/ε), which peaks at a plasmon, where ε₁ passes through zero. A peak at which ε₁ stays far from zero comes from transitions between bands, and the main plasmon can lie above the range shown. Local fields, which are left out, move such peaks, and transitions above 30 eV count here only by their static part. The curve is highest near the end of its range, and isn't reliable there, since local fields can damp such a rise strongly and the calculated bands are running out.

A free-standing film of thickness d passes the share |(1 − r²) e^(iδ) / (1 − r² e^(2iδ))|² of the light, with r = (√ε − 1)/(√ε + 1) and δ = 2π √ε d/λ. The table gives it in %, for the mean permittivity.

| Wavelength (nm) | 50 nm | 200 nm | 1000 nm |
| --- | --- | --- | --- |
| 193 | 2.9 | 0.0 | 0.0 |
| 248 | 6.7 | 0.0 | 0.0 |
| 355 | 12.9 | 0.1 | 0.0 |
| 405 | 23.0 | 1.4 | 0.0 |
| 486 | 33.8 | 10.8 | 0.0 |
| 589 | 32.8 | 11.6 | 0.0 |
| 656 | 25.4 | 8.8 | 0.0 |
| 1064 | 64.2 | 98.5 | 74.8 |
| 1550 | 79.5 | 53.0 | 68.8 |
| 2500 | 91.0 | 51.3 | 99.3 |

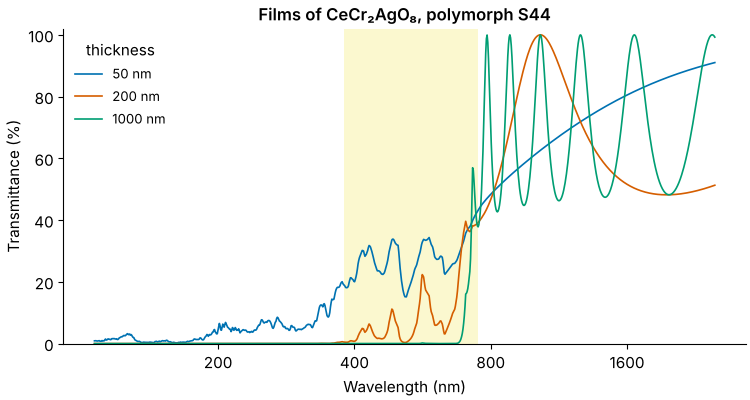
The transmittance of free-standing films of fine grains, with their interference fringes, with no correction to its gap. Yellow marks the visible range.

#### Refractive index

Under the gap the principal indices are the roots of the tensor's eigenvalues, and the birefringence is the greatest less the least. The lattice's part, which lowers the index in the infrared, is left out.

| Wavelength (nm) | Least | Middle | Greatest | Mean | Birefringence |
| --- | --- | --- | --- | --- | --- |
| 1064 | 2.469 | 2.572 | 2.650 | 2.563 | 0.182 |
| 1550 | 2.420 | 2.505 | 2.563 | 2.496 | 0.143 |
| 2500 | 2.397 | 2.475 | 2.526 | 2.466 | 0.129 |
| 5000 | 2.387 | 2.461 | 2.510 | 2.453 | 0.123 |

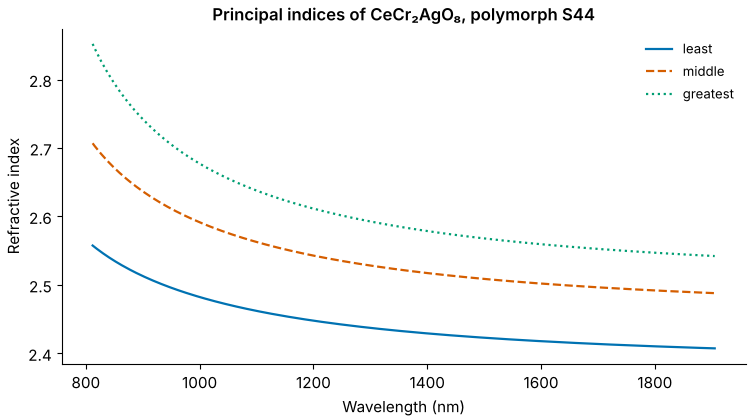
The three principal refractive indices where the crystal doesn't absorb by direct transitions, with no correction to its gap. The lattice's part is left out.

Up to 1.22 eV the mean permittivity fits Sellmeier's form n² = 4.0255 + 1.9732 λ²/(λ² − 0.25654), with λ in µm, and misses by 4.1e-04 as a root mean square. From it come the group index, n − λ dn/dλ, and the dispersion of the group velocity, λ³/(2πc²) d²n/dλ². The lattice's part, which turns the dispersion negative in the infrared, is left out.

| Wavelength (nm) | Index | Group index | Dispersion (fs²/mm) |
| --- | --- | --- | --- |
| 1064 | 2.565 | 2.856 | 2229 |
| 1550 | 2.497 | 2.603 | 997 |
| 2500 | 2.466 | 2.502 | 499 |

#### Error bars

Each value was found again from the coarser mesh's spectrum, and its error bar is the size of the change. That covers the sampling of the Brillouin zone alone. Neither covers excitons, local fields or the lattice's motion.

|  | Finer mesh | Coarser mesh | ± |
| --- | --- | --- | --- |
| Mean electronic permittivity | 5.998 | 5.996 | 0.002 |
| Least principal permittivity | 5.683 | 5.690 | 0.007 |
| Greatest principal permittivity | 6.275 | 6.281 | 0.006 |
| Mean index at 1064 nm | 2.5635 | 2.5619 | 0.0015 |
| Birefringence at 1064 nm without local fields | 0.1816 | 0.1779 | 0.0037 |
| Energy at which absorption first reaches 1 per µm (eV) | 1.724 | 1.753 | 0.029 |
| Absorption 0.5 eV above the least direct gap (1/µm) | 7.22 | 7.05 | 0.18 |
| Absorption 1 eV above the least direct gap (1/µm) | 14.15 | 14.35 | 0.20 |
| Reflectance at 589 nm (%) | 21.87 | 20.21 | 1.66 |

#### Limits

No hybrid's gap was found, because the electrons didn't settle, so the spectrum keeps r²SCAN+rVV10+U's gap, which is probably too narrow.

The filling of the f shell comes from one start, and other fillings weren't searched here.

Local fields differ between the axes, so they can change the birefringence by far more than its error bar here. A self-consistent response to a field includes them, and this spectrum doesn't.

Transitions within an open shell (d–d or f–f), which are weak but can set a crystal's colour, aren't described by independent electrons. Nor are the multiplets and the pull of a hole left in such a shell, so an edge that starts on one is rough.



Further known sources of error: the limited number of empty bands.

## Carrier masses of CeCr2AgO8 (S44)

The bands are VASP's, in r²SCAN, with a Hubbard U where the polymorph has one.

The values are those of state S44, which stands for the polymorph.

### The bands

The cell, in Å, is the one relaxed in r²SCAN+rVV10, with 24 atoms. Tensors below are in its Cartesian frame, directions in square brackets are the nearest short multiples of its vectors, within 8°, and k-points are fractions of its reciprocal vectors.

```
    6.8002    -0.0059    -0.0201
    0.2907     6.9822     0.0391
    0.8846     1.2948     7.0416
```

The density was found in r²SCAN+U without spin–orbit coupling, in VASP, with plane waves to 500 eV on a 4×4×4 mesh. rVV10, which serves the forces, is left out. U − J is 4.9 eV on Ce f, as fixed by matching HSE06's gap in this compound. The moments were started parallel, as in the lowest of the calculated orders, and the cell ended with 2.0 μB. That state is kept at every temperature. That parts the two spins' edges by 43 meV for holes and 18 meV for electrons. Once heat disorders the moments both spins would count alike, which can double a band's effective density of states and add up to (k/e) ln 2 to the size of its Seebeck coefficient.

VASP printed these iterations, with the energy, its change and the residuals:

```
       N       E                     dE             d eps       ncg     rms          rms(c)
DAV:   1     0.525927911256E+04    0.52593E+04   -0.92859E+04 21176   0.196E+03
DAV:   2     0.847942530949E+03   -0.44113E+04   -0.42639E+04 27008   0.104E+03
DAV:   3    -0.154383183853E+03   -0.10023E+04   -0.92591E+03 35968   0.549E+02
DAV:   4    -0.393324092829E+03   -0.23894E+03   -0.21539E+03 39168   0.322E+02
DAV:   5    -0.450009351450E+03   -0.56685E+02   -0.51596E+02 39168   0.141E+02
DAV:   6    -0.466752409691E+03   -0.16743E+02   -0.15750E+02 39152   0.827E+01    0.824E+01
DAV:   7    -0.309197983277E+03    0.15755E+03   -0.19968E+02 35504   0.157E+02    0.487E+01
DAV:   8    -0.307195467672E+03    0.20025E+01   -0.10687E+02 38432   0.747E+01    0.485E+01
DAV:   9    -0.309118244233E+03   -0.19228E+01   -0.26361E+01 36856   0.499E+01    0.535E+01
DAV:  10    -0.310263727214E+03   -0.11455E+01   -0.67779E+00 38296   0.217E+01    0.568E+01
DAV:  11    -0.314225164088E+03   -0.39614E+01   -0.80455E+00 36576   0.311E+01    0.665E+01
DAV:  12    -0.315435488951E+03   -0.12103E+01   -0.63773E+00 36168   0.299E+01    0.471E+01
DAV:  13    -0.302716932811E+03    0.12719E+02   -0.27449E+01 36672   0.705E+01    0.308E+01
DAV:  14    -0.300539141311E+03    0.21778E+01   -0.74388E+00 38128   0.220E+01    0.435E+01
DAV:  15    -0.299865596861E+03    0.67354E+00   -0.14264E+00 38280   0.838E+00    0.444E+01
DAV:  16    -0.305013679754E+03   -0.51481E+01   -0.32731E+00 36136   0.206E+01    0.372E+01
DAV:  17    -0.307360702304E+03   -0.23470E+01   -0.15000E+00 37776   0.102E+01    0.392E+01
DAV:  18    -0.308643984484E+03   -0.12833E+01   -0.55264E-01 38728   0.103E+01    0.362E+01
DAV:  19    -0.311023792612E+03   -0.23798E+01   -0.12128E+00 37936   0.110E+01    0.269E+01
DAV:  20    -0.312288654619E+03   -0.12649E+01   -0.14027E+00 38504   0.996E+00    0.217E+01
DAV:  21    -0.312008761999E+03    0.27989E+00   -0.21680E-01 38136   0.559E+00    0.251E+01
DAV:  22    -0.312382865560E+03   -0.37410E+00   -0.23669E-01 38544   0.401E+00    0.233E+01
DAV:  23    -0.312338684779E+03    0.44181E-01   -0.34571E-01 37736   0.432E+00    0.227E+01
DAV:  24    -0.312928175725E+03   -0.58949E+00   -0.78811E-01 37656   0.973E+00    0.144E+01
DAV:  25    -0.313134130724E+03   -0.20595E+00   -0.87993E-01 38272   0.102E+01    0.710E+00
DAV:  26    -0.313128660336E+03    0.54704E-02   -0.15599E-01 38832   0.331E+00    0.799E+00
DAV:  27    -0.313084055577E+03    0.44605E-01   -0.45637E-02 38400   0.206E+00    0.739E+00
DAV:  28    -0.313065392133E+03    0.18663E-01   -0.21408E-02 38936   0.126E+00    0.694E+00
DAV:  29    -0.313066608849E+03   -0.12167E-02   -0.30112E-01 36960   0.566E+00    0.504E+00
DAV:  30    -0.313085084482E+03   -0.18476E-01   -0.25137E-01 36888   0.492E+00    0.191E+00
DAV:  31    -0.313080808632E+03    0.42758E-02   -0.11362E-01 38064   0.306E+00    0.219E+00
DAV:  32    -0.313105748233E+03   -0.24940E-01   -0.50792E-02 37856   0.308E+00    0.131E+00
DAV:  33    -0.313104403966E+03    0.13443E-02   -0.24421E-02 38760   0.187E+00    0.199E+00
DAV:  34    -0.313120976318E+03   -0.16572E-01   -0.80171E-03 37496   0.998E-01    0.127E+00
DAV:  35    -0.313121870681E+03   -0.89436E-03   -0.19107E-02 36056   0.209E+00    0.107E+00
DAV:  36    -0.313131770800E+03   -0.99001E-02   -0.25223E-02 36816   0.134E+00    0.111E+00
DAV:  37    -0.313135103850E+03   -0.33330E-02   -0.89249E-03 38112   0.744E-01    0.143E+00
DAV:  38    -0.313138693441E+03   -0.35896E-02   -0.33264E-03 36104   0.672E-01    0.105E+00
DAV:  39    -0.313142351684E+03   -0.36582E-02   -0.40558E-03 35552   0.430E-01    0.783E-01
DAV:  40    -0.313144636984E+03   -0.22853E-02   -0.39592E-03 32368   0.563E-01    0.462E-01
DAV:  41    -0.313145705862E+03   -0.10689E-02   -0.37146E-03 31288   0.512E-01    0.311E-01
DAV:  42    -0.313146341581E+03   -0.63572E-03   -0.18757E-03 27408   0.198E-01    0.319E-01
DAV:  43    -0.313146691101E+03   -0.34952E-03   -0.35026E-04 18192   0.161E-01    0.334E-01
DAV:  44    -0.313147222715E+03   -0.53161E-03   -0.15119E-03 23392   0.405E-01    0.255E-01
DAV:  45    -0.313148142930E+03   -0.92022E-03   -0.21114E-03 32736   0.315E-01    0.280E-01
DAV:  46    -0.313148298090E+03   -0.15516E-03   -0.13458E-03 21544   0.220E-01    0.251E-01
DAV:  47    -0.313148493362E+03   -0.19527E-03   -0.36305E-04 15896   0.113E-01    0.239E-01
DAV:  48    -0.313148680015E+03   -0.18665E-03   -0.82343E-04 21152   0.220E-01    0.257E-01
DAV:  49    -0.313149150666E+03   -0.47065E-03   -0.37251E-03 28272   0.264E-01    0.979E-02
DAV:  50    -0.313149339182E+03   -0.18852E-03   -0.10741E-03 22472   0.196E-01    0.689E-02
DAV:  51    -0.313149442494E+03   -0.10331E-03   -0.28998E-04 14176   0.125E-01    0.562E-02
DAV:  52    -0.313149648023E+03   -0.20553E-03   -0.81500E-04 16872   0.132E-01    0.498E-02
DAV:  53    -0.313149770566E+03   -0.12254E-03   -0.68050E-04 16248   0.120E-01    0.494E-02
DAV:  54    -0.313149828924E+03   -0.58358E-04   -0.11901E-04 13448   0.792E-02    0.490E-02
DAV:  55    -0.313149879834E+03   -0.50910E-04   -0.87545E-05 13280   0.806E-02    0.498E-02
DAV:  56    -0.313149926903E+03   -0.47069E-04   -0.78767E-05 13320   0.662E-02    0.498E-02
DAV:  57    -0.313150105193E+03   -0.17829E-03   -0.84561E-04 17928   0.110E-01    0.393E-02
DAV:  58    -0.313150251218E+03   -0.14603E-03   -0.55410E-04 16112   0.854E-02    0.372E-02
DAV:  59    -0.313150343936E+03   -0.92718E-04   -0.24270E-04 14688   0.845E-02    0.360E-02
DAV:  60    -0.313150813475E+03   -0.46954E-03   -0.61077E-03 22216   0.173E-01    0.308E-02
DAV:  61    -0.313151052149E+03   -0.23867E-03   -0.15800E-03 17808   0.119E-01    0.299E-02
DAV:  62    -0.313151139647E+03   -0.87498E-04   -0.37447E-04 14672   0.842E-02    0.295E-02
DAV:  63    -0.313151351554E+03   -0.21191E-03   -0.13904E-03 18280   0.104E-01    0.303E-02
DAV:  64    -0.313151429738E+03   -0.78184E-04   -0.29297E-04 14336   0.786E-02    0.307E-02
DAV:  65    -0.313151319567E+03    0.11017E-03   -0.27978E-04 13168   0.740E-02    0.337E-02
DAV:  66    -0.313151621354E+03   -0.30179E-03   -0.25506E-03 18240   0.119E-01    0.261E-02
DAV:  67    -0.313151764183E+03   -0.14283E-03   -0.95458E-04 15680   0.843E-02    0.263E-02
DAV:  68    -0.313152042771E+03   -0.27859E-03   -0.27977E-03 20072   0.115E-01    0.279E-02
DAV:  69    -0.313152083689E+03   -0.40919E-04   -0.17360E-04 14776   0.767E-02    0.278E-02
DAV:  70    -0.313152103361E+03   -0.19671E-04   -0.34446E-05 13248   0.457E-02    0.279E-02
DAV:  71    -0.313152198621E+03   -0.95260E-04   -0.32967E-04 14016   0.613E-02    0.262E-02
DAV:  72    -0.313152423410E+03   -0.22479E-03   -0.20703E-03 19952   0.967E-02    0.270E-02
DAV:  73    -0.313152267202E+03    0.15621E-03   -0.62223E-04 14680   0.921E-02    0.324E-02
DAV:  74    -0.313152377180E+03   -0.10998E-03   -0.23069E-04 13224   0.575E-02    0.276E-02
DAV:  75    -0.313152615932E+03   -0.23875E-03   -0.26924E-03 16848   0.110E-01    0.267E-02
DAV:  76    -0.313153022560E+03   -0.40663E-03   -0.89287E-03 22600   0.166E-01    0.375E-02
DAV:  77    -0.313153108980E+03   -0.86420E-04   -0.46054E-04 16248   0.936E-02    0.330E-02
DAV:  78    -0.313153252792E+03   -0.14381E-03   -0.11515E-03 15648   0.808E-02    0.354E-02
DAV:  79    -0.313153480345E+03   -0.22755E-03   -0.31137E-03 19896   0.117E-01    0.402E-02
DAV:  80    -0.313153558739E+03   -0.78393E-04   -0.37884E-04 14880   0.765E-02    0.394E-02
DAV:  81    -0.313153485288E+03    0.73451E-04   -0.23232E-04 13176   0.689E-02    0.396E-02
DAV:  82    -0.313153502350E+03   -0.17062E-04   -0.45862E-05 12936   0.421E-02    0.357E-02
DAV:  83    -0.313153813907E+03   -0.31156E-03   -0.65834E-03 20216   0.147E-01    0.433E-02
DAV:  84    -0.313153792068E+03    0.21839E-04   -0.24272E-04 15304   0.757E-02    0.414E-02
DAV:  85    -0.313153941739E+03   -0.14967E-03   -0.17625E-03 15280   0.982E-02    0.382E-02
DAV:  86    -0.313153988209E+03   -0.46470E-04   -0.44831E-04 14272   0.855E-02    0.414E-02
DAV:  87    -0.313153974514E+03    0.13695E-04   -0.35567E-05 12984   0.466E-02    0.417E-02
DAV:  88    -0.313153972455E+03    0.20598E-05   -0.91549E-06 12288   0.383E-02
   1 F= -.31315397E+03 E0= -.31315397E+03  d E =-.408539E-60  mag=     1.9999
```

Transport needs the bands' slopes within a few kT of each edge, which a uniform mesh smooths over where a valley is narrow. So the levels were found on a 6×6×6 mesh. No band bends sharply enough near an edge to need a finer spacing there. The mesh has 112 distinct k-points. 20 valence and 16 conduction levels come within 1.2 eV of the edges, and BoltzTraP2 fitted each by a Fourier series that reaches 78 Å in real space. The density, the levels and the fit took 6820 s on 16 CPUs (AMD EPYC).

These are the levels in eV that VASP returned at those k-points, beginning with the nearest to either edge. V1 is the highest valence level and C1 the lowest conduction level.

| k | V3 | V2 | V1 | C1 | C2 | C3 |
| --- | --- | --- | --- | --- | --- | --- |
| (0, 0, 0.5) | 2.6572 | 2.7303 | 2.7817 | 4.4340 | 4.4520 | 4.5937 |
| (0, 0, 0) | 2.7635 | 2.7636 | 2.7722 | 4.4367 | 4.4536 | 4.6010 |
| (0.333, −0.333, −0.167) | 2.7503 | 2.7687 | 2.8273 | 4.6071 | 4.6246 | 4.6681 |
| (0, 0, 0.333) | 2.6825 | 2.7355 | 2.7814 | 4.4379 | 4.4560 | 4.6062 |
| (0, 0, 0.167) | 2.7352 | 2.7499 | 2.7780 | 4.4389 | 4.4564 | 4.6076 |
| (0.333, −0.333, 0) | 2.7531 | 2.7727 | 2.8247 | 4.6264 | 4.6401 | 4.6699 |
| (0.5, 0.333, 0.167) | 2.7308 | 2.7686 | 2.8211 | 4.6584 | 4.6682 | 4.6859 |
| (0.333, −0.333, −0.333) | 2.7392 | 2.7420 | 2.8164 | 4.6075 | 4.6232 | 4.6469 |
| (0.333, −0.167, −0.167) | 2.7506 | 2.7786 | 2.8157 | 4.6197 | 4.6288 | 4.6613 |
| (0.167, −0.333, 0) | 2.7504 | 2.7607 | 2.8148 | 4.5562 | 4.5685 | 4.6098 |
| (0.5, 0.333, 0) | 2.7365 | 2.7681 | 2.8136 | 4.6741 | 4.6822 | 4.7053 |
| (0.5, 0.5, 0) | 2.7432 | 2.7545 | 2.8136 | 4.6655 | 4.6734 | 4.6946 |
| (0.167, −0.333, −0.167) | 2.7493 | 2.7602 | 2.8126 | 4.5539 | 4.5699 | 4.6061 |
| (0.5, 0.5, 0.167) | 2.7326 | 2.7407 | 2.8120 | 4.6537 | 4.6616 | 4.6678 |
| (0.333, −0.167, 0) | 2.7487 | 2.7846 | 2.8118 | 4.6120 | 4.6202 | 4.6846 |
| (0.5, 0.333, 0.333) | 2.7183 | 2.7469 | 2.8112 | 4.6315 | 4.6434 | 4.6871 |
| (0.333, 0.5, 0) | 2.7393 | 2.7492 | 2.8111 | 4.6364 | 4.6482 | 4.6678 |
| (0.5, 0.5, 0.333) | 2.7182 | 2.7242 | 2.8095 | 4.6241 | 4.6342 | 4.6552 |
| (0.5, 0.5, 0.5) | 2.7128 | 2.7209 | 2.8091 | 4.6086 | 4.6197 | 4.6615 |
| (0.333, 0.5, 0.167) | 2.7353 | 2.7380 | 2.8089 | 4.6208 | 4.6335 | 4.6727 |
| (0.333, −0.333, 0.167) | 2.7394 | 2.7480 | 2.8077 | 4.6207 | 4.6329 | 4.6595 |
| (0.333, −0.333, 0.5) | 2.7235 | 2.7292 | 2.8072 | 4.5873 | 4.6014 | 4.6621 |
| (0.167, 0.5, 0) | 2.7349 | 2.7412 | 2.8058 | 4.5947 | 4.6062 | 4.6085 |
| (0.333, 0.5, −0.167) | 2.7255 | 2.7288 | 2.8045 | 4.6115 | 4.6244 | 4.6691 |
| (0, 0.167, −0.333) | 2.6688 | 2.7332 | 2.7819 | 4.4602 | 4.4771 | 4.5823 |
| (0.5, 0.167, 0.167) | 2.7215 | 2.7768 | 2.8040 | 4.6789 | 4.6789 | 4.6937 |
| (0, 0.5, 0) | 2.7266 | 2.7434 | 2.8035 | 4.5649 | 4.5779 | 4.6014 |
| (0.333, −0.333, 0.333) | 2.7159 | 2.7295 | 2.8034 | 4.5869 | 4.6011 | 4.6709 |
| (0, 0.167, −0.167) | 2.7150 | 2.7434 | 2.7813 | 4.4612 | 4.4774 | 4.5919 |
| (0.5, 0.167, 0) | 2.7229 | 2.7818 | 2.8019 | 4.6897 | 4.6956 | 4.7114 |
| (0.167, −0.167, −0.167) | 2.7624 | 2.7675 | 2.8018 | 4.5164 | 4.5306 | 4.6083 |
| (0.5, 0.333, 0.5) | 2.7039 | 2.7272 | 2.8017 | 4.6172 | 4.6312 | 4.6713 |
| (0.167, −0.167, 0) | 2.7566 | 2.7736 | 2.8011 | 4.5075 | 4.5204 | 4.6301 |
| (0.333, 0.5, 0.333) | 2.7156 | 2.7266 | 2.8009 | 4.5955 | 4.6086 | 4.6715 |
| (0.167, −0.333, 0.167) | 2.7191 | 2.7478 | 2.8008 | 4.5407 | 4.5527 | 4.6345 |
| (0, 0.167, 0) | 2.7526 | 2.7609 | 2.7855 | 4.4644 | 4.4800 | 4.6027 |
| (0.333, −0.167, −0.333) | 2.7351 | 2.7458 | 2.7999 | 4.5923 | 4.5964 | 4.6717 |
| (0, 0.333, 0) | 2.7438 | 2.7464 | 2.7996 | 4.5291 | 4.5417 | 4.6046 |
| (0.167, 0.5, 0.167) | 2.7203 | 2.7388 | 2.7996 | 4.5751 | 4.5886 | 4.6467 |
| (0, 0.167, 0.5) | 2.6729 | 2.7344 | 2.7797 | 4.4648 | 4.4819 | 4.5653 |
| (0.333, 0.5, −0.333) | 2.7019 | 2.7155 | 2.7990 | 4.5992 | 4.6097 | 4.6388 |
| (0.333, 0.5, 0.5) | 2.7039 | 2.7183 | 2.7980 | 4.5870 | 4.5987 | 4.6527 |
| (0.333, 0.333, 0.167) | 2.7148 | 2.7545 | 2.7977 | 4.6294 | 4.6410 | 4.6988 |
| (0.167, −0.333, −0.333) | 2.7296 | 2.7461 | 2.7976 | 4.5588 | 4.5728 | 4.5878 |
| (0.167, 0.5, −0.167) | 2.7182 | 2.7292 | 2.7969 | 4.5766 | 4.5907 | 4.6101 |
| (0, 0.333, 0.167) | 2.7412 | 2.7464 | 2.7959 | 4.5391 | 4.5522 | 4.5810 |
| (0.5, 0.333, −0.333) | 2.7060 | 2.7171 | 2.7954 | 4.6397 | 4.6531 | 4.6598 |
| (0, 0.5, 0.167) | 2.7121 | 2.7377 | 2.7951 | 4.5621 | 4.5764 | 4.5955 |
| (0.5, 0.333, −0.167) | 2.7318 | 2.7345 | 2.7945 | 4.6665 | 4.6733 | 4.6934 |
| (0, 0.167, 0.167) | 2.7530 | 2.7585 | 2.7848 | 4.4706 | 4.4869 | 4.6032 |
| (0.167, −0.333, 0.333) | 2.6887 | 2.7374 | 2.7922 | 4.5296 | 4.5431 | 4.6373 |
| (0.333, 0.333, 0) | 2.7325 | 2.7521 | 2.7913 | 4.6456 | 4.6557 | 4.6862 |
| (0, 0.167, 0.333) | 2.7103 | 2.7464 | 2.7795 | 4.4733 | 4.4905 | 4.5682 |
| (0.167, −0.333, 0.5) | 2.7024 | 2.7403 | 2.7895 | 4.5404 | 4.5539 | 4.6057 |
| (0.167, −0.167, −0.333) | 2.7293 | 2.7506 | 2.7895 | 4.5080 | 4.5213 | 4.6054 |
| (0.167, 0, 0.5) | 2.6696 | 2.7190 | 2.7770 | 4.4749 | 4.4900 | 4.5969 |
| (0.333, −0.167, 0.5) | 2.7145 | 2.7155 | 2.7894 | 4.5650 | 4.5721 | 4.6906 |
| (0, 0.333, −0.167) | 2.6958 | 2.7419 | 2.7891 | 4.5192 | 4.5328 | 4.5952 |
| (0.5, 0, 0) | 2.7241 | 2.7814 | 2.7884 | 4.6781 | 4.6874 | 4.6977 |
| (0.167, −0.167, 0.333) | 2.6852 | 2.7276 | 2.7883 | 4.4870 | 4.5007 | 4.6450 |
| (0.167, 0.333, 0) | 2.7398 | 2.7433 | 2.7873 | 4.5852 | 4.5977 | 4.6123 |
| (0.167, 0.333, 0.167) | 2.7323 | 2.7420 | 2.7871 | 4.5870 | 4.6000 | 4.6076 |
| (0.167, −0.167, 0.5) | 2.6940 | 2.7333 | 2.7868 | 4.4891 | 4.5030 | 4.6214 |
| (0.167, −0.167, 0.167) | 2.7290 | 2.7447 | 2.7859 | 4.4975 | 4.5101 | 4.6449 |
| (0.333, −0.167, 0.333) | 2.7084 | 2.7091 | 2.7856 | 4.5730 | 4.5801 | 4.7018 |
| (0.5, 0.167, 0.333) | 2.7043 | 2.7456 | 2.7853 | 4.6403 | 4.6425 | 4.6825 |
| (0.333, 0, 0) | 2.7330 | 2.7772 | 2.7852 | 4.6075 | 4.6098 | 4.6712 |
| (0.333, −0.167, 0.167) | 2.7398 | 2.7460 | 2.7848 | 4.5987 | 4.6042 | 4.6958 |
| (0.167, 0, 0.333) | 2.6856 | 2.7206 | 2.7767 | 4.4796 | 4.4938 | 4.6245 |
| (0.167, 0.5, 0.333) | 2.6902 | 2.7333 | 2.7845 | 4.5601 | 4.5745 | 4.6418 |
| (0.167, 0.5, −0.333) | 2.6903 | 2.7219 | 2.7839 | 4.5665 | 4.5779 | 4.5974 |
| (0.333, 0.333, 0.333) | 2.7100 | 2.7287 | 2.7835 | 4.6000 | 4.6124 | 4.6734 |
| (0.167, 0, −0.333) | 2.6982 | 2.7283 | 2.7749 | 4.4819 | 4.4967 | 4.6050 |
| (0.167, 0, 0.167) | 2.7357 | 2.7372 | 2.7672 | 4.4844 | 4.4971 | 4.6437 |
| (0, 0.333, −0.333) | 2.6656 | 2.7335 | 2.7796 | 4.5199 | 4.5348 | 4.5751 |
| (0, 0.333, 0.333) | 2.7154 | 2.7415 | 2.7792 | 4.5398 | 4.5539 | 4.5554 |
| (0.333, 0.167, 0) | 2.7355 | 2.7682 | 2.7792 | 4.6392 | 4.6442 | 4.6614 |
| (0.333, 0, −0.167) | 2.7309 | 2.7574 | 2.7783 | 4.6060 | 4.6090 | 4.6661 |
| (0, 0.5, 0.333) | 2.6883 | 2.7324 | 2.7781 | 4.5538 | 4.5693 | 4.5855 |
| (0.167, 0.5, 0.5) | 2.6756 | 2.7278 | 2.7779 | 4.5525 | 4.5658 | 4.6135 |
| (0.167, 0, −0.167) | 2.7450 | 2.7468 | 2.7767 | 4.4925 | 4.5070 | 4.6119 |
| (0.167, 0.333, −0.167) | 2.6928 | 2.7313 | 2.7759 | 4.5802 | 4.5862 | 4.5933 |
| (0.167, 0, 0) | 2.7534 | 2.7681 | 2.7757 | 4.4891 | 4.5021 | 4.6210 |
| (0.333, 0.167, 0.167) | 2.7188 | 2.7597 | 2.7749 | 4.6266 | 4.6277 | 4.6552 |
| (0.333, 0.333, 0.5) | 2.6984 | 2.7046 | 2.7747 | 4.5852 | 4.5965 | 4.6469 |
| (0.5, 0.167, 0.5) | 2.7035 | 2.7168 | 2.7736 | 4.6227 | 4.6243 | 4.6811 |
| (0, 0.333, 0.5) | 2.6847 | 2.7363 | 2.7729 | 4.5264 | 4.5418 | 4.5564 |
| (0.333, 0.333, −0.167) | 2.7113 | 2.7261 | 2.7720 | 4.6244 | 4.6331 | 4.6805 |
| (0.333, 0.333, −0.333) | 2.6928 | 2.7052 | 2.7715 | 4.6002 | 4.6089 | 4.6493 |
| (0.5, 0.167, −0.167) | 2.7295 | 2.7465 | 2.7710 | 4.6736 | 4.6740 | 4.7056 |
| (0.167, 0.333, 0.333) | 2.7104 | 2.7286 | 2.7699 | 4.5613 | 4.5760 | 4.5920 |
| (0.5, 0, 0.167) | 2.7204 | 2.7602 | 2.7698 | 4.6512 | 4.6610 | 4.7065 |
| (0, 0.5, 0.5) | 2.6783 | 2.7337 | 2.7687 | 4.5416 | 4.5572 | 4.5840 |
| (0.167, 0.333, −0.333) | 2.6664 | 2.7189 | 2.7683 | 4.5573 | 4.5700 | 4.5794 |
| (0.167, 0.167, 0.167) | 2.7400 | 2.7484 | 2.7677 | 4.5211 | 4.5330 | 4.6206 |
| (0.5, 0.167, −0.333) | 2.7136 | 2.7166 | 2.7675 | 4.6409 | 4.6416 | 4.6907 |
| (0.167, 0.167, 0) | 2.7575 | 2.7588 | 2.7672 | 4.5217 | 4.5350 | 4.6155 |
| (0.167, 0.167, −0.333) | 2.6759 | 2.7200 | 2.7667 | 4.5168 | 4.5330 | 4.5709 |
| (0.167, 0.167, 0.5) | 2.6735 | 2.7182 | 2.7665 | 4.5164 | 4.5324 | 4.5562 |
| (0.167, 0.167, −0.167) | 2.7176 | 2.7302 | 2.7664 | 4.5216 | 4.5370 | 4.5928 |
| (0.167, 0.167, 0.333) | 2.7055 | 2.7277 | 2.7649 | 4.5200 | 4.5334 | 4.5789 |
| (0.333, 0, −0.333) | 2.7078 | 2.7170 | 2.7638 | 4.5769 | 4.5807 | 4.6664 |
| (0.167, 0.333, 0.5) | 2.6809 | 2.7204 | 2.7637 | 4.5418 | 4.5555 | 4.5822 |
| (0.333, 0, 0.5) | 2.6919 | 2.6982 | 2.7632 | 4.5630 | 4.5679 | 4.6581 |
| (0.333, 0, 0.333) | 2.7054 | 2.7056 | 2.7589 | 4.5733 | 4.5758 | 4.6750 |
| (0.333, 0.167, 0.333) | 2.7122 | 2.7239 | 2.7551 | 4.6082 | 4.6114 | 4.6285 |
| (0.333, 0, 0.167) | 2.7397 | 2.7497 | 2.7533 | 4.5916 | 4.5919 | 4.6842 |
| (0.333, 0.167, 0.5) | 2.6966 | 2.7074 | 2.7533 | 4.5972 | 4.6067 | 4.6138 |
| (0.333, 0.167, −0.333) | 2.6979 | 2.7201 | 2.7494 | 4.6112 | 4.6211 | 4.6253 |
| (0.333, 0.167, −0.167) | 2.7324 | 2.7413 | 2.7479 | 4.6353 | 4.6441 | 4.6468 |
| (0.5, 0, 0.5) | 2.7017 | 2.7223 | 2.7473 | 4.6074 | 4.6118 | 4.7208 |
| (0.5, 0, 0.333) | 2.7208 | 2.7288 | 2.7442 | 4.6203 | 4.6272 | 4.7224 |

BoltzTraP2 returned 2.8303 eV for the valence band's top and 4.4340 eV for the conduction band's bottom. Their difference is a gap of 1.604 eV, against 0.215 eV in the run that relaxed the cell, which had rVV10 and other settings, and no Hubbard term. The gap is left as it is, with no hybrid's correction.

A series can swing between its points, so 40 further k-points beside the edges were calculated and kept out of the fit:

| k | V1 calculated | V1 fitted | C1 calculated | C1 fitted |
| --- | --- | --- | --- | --- |
| (0.005, −0.012, −0.007) | 2.7725 | 2.7724 | 4.4370 | 4.4369 |
| (−0.026, −0.009, 0.019) | 2.7724 | 2.7725 | 4.4384 | 4.4383 |
| (−0.016, 0.032, −0.047) | 2.7735 | 2.7739 | 4.4380 | 4.4380 |
| (−0.068, 0.059, 0.038) | 2.7802 | 2.7795 | 4.4497 | 4.4496 |
| (0.005, −0.012, 0.159) | 2.7776 | 2.7776 | 4.4385 | 4.4386 |
| (−0.026, −0.009, 0.185) | 2.7787 | 2.7786 | 4.4409 | 4.4408 |
| (−0.016, 0.032, 0.12) | 2.7773 | 2.7772 | 4.4406 | 4.4402 |
| (−0.068, 0.059, 0.205) | 2.7811 | 2.7817 | 4.4544 | 4.4534 |
| (0.005, −0.012, 0.326) | 2.7815 | 2.7815 | 4.4377 | 4.4377 |
| (−0.026, −0.009, 0.352) | 2.7810 | 2.7811 | 4.4384 | 4.4383 |
| (−0.016, 0.032, 0.286) | 2.7808 | 2.7807 | 4.4420 | 4.4415 |
| (−0.068, 0.059, 0.371) | 2.7812 | 2.7807 | 4.4485 | 4.4476 |
| (0.005, −0.012, 0.493) | 2.7817 | 2.7817 | 4.4341 | 4.4341 |
| (−0.026, −0.009, −0.481) | 2.7815 | 2.7816 | 4.4355 | 4.4355 |
| (−0.016, 0.032, 0.453) | 2.7816 | 2.7815 | 4.4362 | 4.4360 |
| (−0.068, 0.059, −0.462) | 2.7827 | 2.7827 | 4.4425 | 4.4416 |
| (0.005, 0.155, −0.341) | 2.7815 | 2.7817 | 4.4573 | 4.4573 |
| (−0.026, 0.158, −0.315) | 2.7835 | 2.7833 | 4.4563 | 4.4562 |
| (−0.016, 0.199, −0.38) | 2.7820 | 2.7820 | 4.4696 | 4.4702 |
| (−0.068, 0.226, −0.295) | 2.7866 | 2.7860 | 4.4777 | 4.4783 |
| (0.338, −0.345, −0.007) | 2.8250 | 2.8250 | 4.6281 | 4.6285 |
| (0.307, −0.342, 0.019) | 2.8225 | 2.8224 | 4.6197 | 4.6173 |
| (0.317, −0.302, −0.047) | 2.8280 | 2.8280 | 4.6108 | 4.6117 |
| (0.265, −0.274, 0.038) | 2.8170 | 2.8169 | 4.5868 | 4.5859 |
| (0.338, −0.345, −0.341) | 2.8159 | 2.8160 | 4.6078 | 4.6081 |
| (0.307, −0.342, −0.315) | 2.8155 | 2.8154 | 4.5995 | 4.6001 |
| (0.317, −0.302, −0.38) | 2.8118 | 2.8116 | 4.5982 | 4.5964 |
| (0.265, −0.274, −0.295) | 2.8128 | 2.8124 | 4.5859 | 4.5828 |
| (0.338, −0.345, −0.174) | 2.8264 | 2.8265 | 4.6081 | 4.6081 |
| (0.307, −0.342, −0.148) | 2.8263 | 2.8263 | 4.5982 | 4.5977 |
| (0.317, −0.302, −0.214) | 2.8247 | 2.8245 | 4.6026 | 4.6038 |
| (0.265, −0.274, −0.129) | 2.8253 | 2.8250 | 4.5813 | 4.5813 |
| (0.338, −0.178, −0.174) | 2.8175 | 2.8173 | 4.6226 | 4.6226 |
| (0.307, −0.175, −0.148) | 2.8174 | 2.8173 | 4.6031 | 4.6039 |
| (0.317, −0.135, −0.214) | 2.8049 | 2.8051 | 4.6024 | 4.6017 |
| (0.265, −0.108, −0.129) | 2.8029 | 2.8033 | 4.5675 | 4.5673 |
| (−0.495, 0.322, 0.159) | 2.8217 | 2.8217 | 4.6604 | 4.6607 |
| (0.474, 0.325, 0.185) | 2.8169 | 2.8171 | 4.6551 | 4.6570 |
| (0.484, 0.365, 0.12) | 2.8196 | 2.8194 | 4.6629 | 4.6618 |
| (0.432, 0.392, 0.205) | 2.8122 | 2.8124 | 4.6410 | 4.6418 |

Over all the bands, weighted by how near each level is to its edge, the root mean square miss is 1.2 meV. The series overshoots the calculated edges by 3 meV at most.

### Valleys and band edges

A valley is a minimum of a band's distance from the gap. Minima with a barrier of under 15 meV between them count as one valley, which is placed at a point of symmetry if it holds one, and its depth is that of its lowest point. These lie within 0.3 eV of their edge. Copies are those that symmetry makes, less any that are joined in that way, and more copies or bands hold more carriers at the same energy. Each band here holds one electron to a cell, since the two spins are counted apart.

| Carriers | k | Depth (eV) | Copies | Bands |
| --- | --- | --- | --- | --- |
| holes | (−0.367, 0.3, 0.117) | 0.000 | 2 | 1 |
| holes | (0.5, 0, 0) | 0.041 | 1 | 1 |
| holes | (0, 0, 0) | 0.067 | 1 | 2 |
| holes | (0.5, 0, 0) | 0.108 | 1 | 1 |
| holes | (0.5, 0, 0) | 0.155 | 1 | 1 |
| electrons | (0, 0, 0.5) | 0.000 | 1 | 1 |
| electrons | (0, 0, 0.5) | 0.018 | 1 | 1 |
| electrons | (0.05, 0.25, 0.45) | 0.111 | 2 | 1 |
| electrons | (0.067, 0.25, 0.45) | 0.128 | 2 | 1 |
| electrons | (0.1, −0.15, 0.367) | 0.277 | 2 | 1 |

The highest valence band is 0.08 eV wide among the calculated points, and the lowest conduction band 0.26 eV.

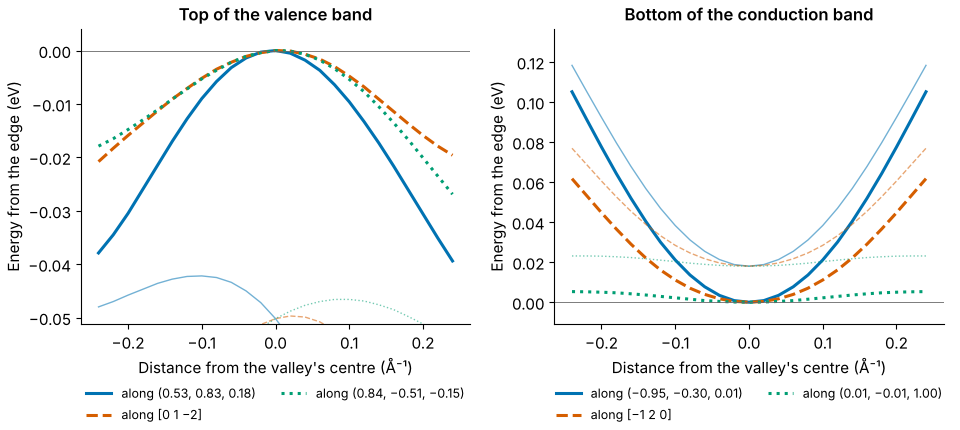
The interpolated bands of CeCr2AgO8 (S44) near each edge, in r²SCAN+U, along the three principal axes of that side's conductivity. Thick lines are the band at the edge, and thin ones any of the next three that come into view. The two panels have their own scales.

The band at the holes' edge, in eV from that edge, through k = (−0.367, 0.3, 0.117):

| Distance (Å⁻¹) | Along (0.53, 0.83, 0.18) | Along [0 1 −2] | Along (0.84, −0.51, −0.15) |
| --- | --- | --- | --- |
| −0.24 | −0.0379 | −0.0208 | −0.0179 |
| −0.22 | −0.0345 | −0.0183 | −0.0165 |
| −0.20 | −0.0305 | −0.0159 | −0.0148 |
| −0.18 | −0.0260 | −0.0136 | −0.0130 |
| −0.16 | −0.0215 | −0.0113 | −0.0111 |
| −0.14 | −0.0170 | −0.0091 | −0.0091 |
| −0.12 | −0.0128 | −0.0071 | −0.0072 |
| −0.10 | −0.0090 | −0.0052 | −0.0053 |
| −0.08 | −0.0058 | −0.0035 | −0.0037 |
| −0.06 | −0.0032 | −0.0022 | −0.0022 |
| −0.04 | −0.0014 | −0.0011 | −0.0011 |
| −0.02 | −0.0003 | −0.0004 | −0.0004 |
| 0.00 | 0.0000 | 0.0000 | 0.0000 |
| 0.02 | −0.0005 | −0.0001 | −0.0001 |
| 0.04 | −0.0018 | −0.0007 | −0.0007 |
| 0.06 | −0.0037 | −0.0016 | −0.0018 |
| 0.08 | −0.0064 | −0.0030 | −0.0034 |
| 0.10 | −0.0096 | −0.0048 | −0.0054 |
| 0.12 | −0.0133 | −0.0068 | −0.0077 |
| 0.14 | −0.0173 | −0.0091 | −0.0105 |
| 0.16 | −0.0216 | −0.0114 | −0.0135 |
| 0.18 | −0.0261 | −0.0137 | −0.0167 |
| 0.20 | −0.0306 | −0.0159 | −0.0201 |
| 0.22 | −0.0351 | −0.0179 | −0.0235 |
| 0.24 | −0.0394 | −0.0196 | −0.0269 |

Its rise is its mean move away from the gap at ±0.04 Å⁻¹, and a parabola has m/mₑ = 3.81 eV Å² × k² over that rise. These masses are the fitted series' at this one point, and the next section's average over all the warm carriers. A rise that is smaller than the fit's miss of 1.2 meV gives only a rough one.

| Along | Rise (meV) | Mass (mₑ) |
| --- | --- | --- |
| (0.53, 0.83, 0.18) | 1.60 | 3.8 |
| [0 1 −2] | 0.90 | 6.8 |
| (0.84, −0.51, −0.15) | 0.90 | 6.8 |

The band at the electrons' edge, in eV from that edge, through k = (0, 0, 0.5):

| Distance (Å⁻¹) | Along (−0.95, −0.30, 0.01) | Along [−1 2 0] | Along (0.01, −0.01, 1.00) |
| --- | --- | --- | --- |
| −0.24 | 0.1051 | 0.0617 | 0.0053 |
| −0.22 | 0.0912 | 0.0532 | 0.0052 |
| −0.20 | 0.0775 | 0.0447 | 0.0050 |
| −0.18 | 0.0643 | 0.0366 | 0.0047 |
| −0.16 | 0.0519 | 0.0290 | 0.0042 |
| −0.14 | 0.0404 | 0.0221 | 0.0036 |
| −0.12 | 0.0300 | 0.0161 | 0.0029 |
| −0.10 | 0.0211 | 0.0111 | 0.0022 |
| −0.08 | 0.0136 | 0.0070 | 0.0015 |
| −0.06 | 0.0077 | 0.0039 | 0.0008 |
| −0.04 | 0.0034 | 0.0017 | 0.0004 |
| −0.02 | 0.0008 | 0.0004 | 0.0001 |
| 0.00 | 0.0000 | 0.0000 | 0.0000 |
| 0.02 | 0.0008 | 0.0004 | 0.0001 |
| 0.04 | 0.0034 | 0.0017 | 0.0004 |
| 0.06 | 0.0077 | 0.0039 | 0.0008 |
| 0.08 | 0.0136 | 0.0070 | 0.0015 |
| 0.10 | 0.0211 | 0.0111 | 0.0022 |
| 0.12 | 0.0300 | 0.0161 | 0.0029 |
| 0.14 | 0.0404 | 0.0221 | 0.0036 |
| 0.16 | 0.0519 | 0.0290 | 0.0042 |
| 0.18 | 0.0643 | 0.0366 | 0.0047 |
| 0.20 | 0.0775 | 0.0447 | 0.0050 |
| 0.22 | 0.0912 | 0.0532 | 0.0052 |
| 0.24 | 0.1051 | 0.0617 | 0.0053 |

Its rises and masses are found in the same way. A rise that is smaller than the fit's miss gives only a rough mass.

| Along | Rise (meV) | Mass (mₑ) |
| --- | --- | --- |
| (−0.95, −0.30, 0.01) | 3.40 | 1.8 |
| [−1 2 0] | 1.70 | 3.6 |
| (0.01, −0.01, 1.00) | 0.40 | 15 |

### Effective masses

The mass that counts for conduction averages over every valley and band that the carriers occupy. With one time τ between collisions, σ = ne²τ/m, so the calculated σ/τ and n give the tensor 1/m without any knowledge of τ.

For holes at 300 K, BoltzTraP2 returned these densities and conductivities, with σ/τ in 10¹⁶ S/(m s):

| Fermi level into the band (eV) | Holes per cm³ | xx | xy | xz | yy | yz | zz |
| --- | --- | --- | --- | --- | --- | --- | --- |
| −0.290 | 1.20×10¹⁶ | 0.0014 | 0.0007 | 0.0002 | 0.0020 | 0.0001 | 0.0015 |
| −0.270 | 2.59×10¹⁶ | 0.0030 | 0.0015 | 0.0003 | 0.0044 | 0.0002 | 0.0033 |
| −0.250 | 5.62×10¹⁶ | 0.0066 | 0.0031 | 0.0007 | 0.0096 | 0.0005 | 0.0071 |
| −0.230 | 1.22×10¹⁷ | 0.0143 | 0.0068 | 0.0016 | 0.0208 | 0.0011 | 0.0153 |
| −0.210 | 2.64×10¹⁷ | 0.0310 | 0.0148 | 0.0035 | 0.0450 | 0.0024 | 0.0332 |
| −0.190 | 5.72×10¹⁷ | 0.0672 | 0.0320 | 0.0076 | 0.0975 | 0.0052 | 0.0719 |
| −0.170 | 1.24×10¹⁸ | 0.1456 | 0.0694 | 0.0165 | 0.2112 | 0.0112 | 0.1559 |
| −0.150 | 2.69×10¹⁸ | 0.3153 | 0.1504 | 0.0357 | 0.4575 | 0.0242 | 0.3376 |
| −0.130 | 5.82×10¹⁸ | 0.6822 | 0.3254 | 0.0771 | 0.9899 | 0.0522 | 0.7309 |
| −0.110 | 1.26×10¹⁹ | 1.4731 | 0.7026 | 0.1664 | 2.1373 | 0.1123 | 1.5801 |
| −0.090 | 2.72×10¹⁹ | 3.1669 | 1.5105 | 0.3568 | 4.5942 | 0.2390 | 3.4050 |
| −0.070 | 5.83×10¹⁹ | 6.7446 | 3.2171 | 0.7564 | 9.7816 | 0.4983 | 7.2894 |

Between those rows, the 1.0×10¹⁷ holes per cm³ of a net doping of 10¹⁷ have this σ/τ, in the same unit:

```
    0.011738     0.005598     0.001328
    0.005598     0.017032     0.000902
    0.001328     0.000902     0.012564
```

Dividing by ne²/mₑ = 0.2818, also in that unit, gives 1/m in 1/mₑ:

```
    0.04165     0.01987     0.00471
    0.01987     0.06044     0.00320
    0.00471     0.00320     0.04459
```

Its principal masses are 14 along (0.53, 0.83, 0.18), 23 along [0 −1 2] and over 30 along (0.84, −0.51, −0.15). The conductivity mass of grains side by side is their harmonic mean, 20.5 mₑ. The Fermi level lies 0.235 eV from the edge, inside the gap, where one parabolic band of free electrons would hold 2.82×10¹⁵ per cm³. The density-of-states mass is therefore (1.00×10¹⁷/2.82×10¹⁵)^(2/3) = 10.8 mₑ.

With four different tenths of the k-points left out of the fit, though never the two at the edges, the conductivity mass is 20.56, 20.85, 20.52 and 20.50. Its largest change, 0.39 mₑ, is taken as the error from the sampling.

For electrons at 300 K, BoltzTraP2 returned these densities and conductivities, with σ/τ in 10¹⁶ S/(m s):

| Fermi level into the band (eV) | Electrons per cm³ | xx | xy | xz | yy | yz | zz |
| --- | --- | --- | --- | --- | --- | --- | --- |
| −0.264 | 1.04×10¹⁶ | 0.0131 | 0.0019 | −0.0001 | 0.0076 | 0.0000 | 0.0003 |
| −0.244 | 2.24×10¹⁶ | 0.0284 | 0.0041 | −0.0002 | 0.0166 | 0.0000 | 0.0007 |
| −0.224 | 4.86×10¹⁶ | 0.0615 | 0.0090 | −0.0005 | 0.0359 | 0.0001 | 0.0015 |
| −0.204 | 1.05×10¹⁷ | 0.1333 | 0.0194 | −0.0010 | 0.0779 | 0.0002 | 0.0032 |
| −0.184 | 2.29×10¹⁷ | 0.2889 | 0.0421 | −0.0022 | 0.1688 | 0.0005 | 0.0069 |
| −0.164 | 4.95×10¹⁷ | 0.6260 | 0.0911 | −0.0047 | 0.3657 | 0.0011 | 0.0149 |
| −0.144 | 1.07×10¹⁸ | 1.3558 | 0.1974 | −0.0103 | 0.7920 | 0.0024 | 0.0324 |
| −0.124 | 2.32×10¹⁸ | 2.9337 | 0.4271 | −0.0222 | 1.7135 | 0.0052 | 0.0701 |
| −0.104 | 5.02×10¹⁸ | 6.3355 | 0.9221 | −0.0479 | 3.6992 | 0.0113 | 0.1515 |
| −0.084 | 1.08×10¹⁹ | 13.6235 | 1.9821 | −0.1030 | 7.9492 | 0.0249 | 0.3264 |
| −0.064 | 2.31×10¹⁹ | 29.0337 | 4.2206 | −0.2193 | 16.9166 | 0.0558 | 0.6990 |
| −0.044 | 4.84×10¹⁹ | 60.7622 | 8.8173 | −0.4580 | 35.2960 | 0.1284 | 1.4782 |
| −0.024 | 9.88×10¹⁹ | 122.8730 | 17.7667 | −0.9225 | 70.9296 | 0.3049 | 3.0555 |

Between those rows, the 1.0×10¹⁷ electrons per cm³ of a net doping of 10¹⁷ have this σ/τ, in the same unit:

```
    0.126413     0.018405    -0.000957
    0.018405     0.073852     0.000221
   -0.000957     0.000221     0.003016
```

Dividing by ne²/mₑ = 0.2818, also in that unit, gives 1/m in 1/mₑ:

```
    0.44860     0.06531    -0.00340
    0.06531     0.26208     0.00078
   -0.00340     0.00078     0.01070
```

Its principal masses are 2.1 along (0.95, 0.30, −0.01), 4.1 along [−1 2 0] and over 30 along (0.01, −0.01, 1.00). The conductivity mass of grains side by side is their harmonic mean, 4.16 mₑ. The Fermi level lies 0.205 eV from the edge, inside the gap, where one parabolic band of free electrons would hold 9.01×10¹⁵ per cm³. The density-of-states mass is therefore (1.00×10¹⁷/9.01×10¹⁵)^(2/3) = 4.98 mₑ.

With four different tenths of the k-points left out of the fit, though never the two at the edges, the conductivity mass is 4.170, 4.152, 4.163 and 4.176. Its largest change, 0.017 mₑ, is taken as the error from the sampling. BoltzTraP2's four fits and sums, for both carriers, took 20 s on 4 CPUs (AMD EPYC).

Hotter carriers reach further from the edge, where a band is no longer a parabola and other valleys begin:

| Carriers | T (K) | Lightest | Middle | Heaviest | Conductivity mass | Density-of-states mass |
| --- | --- | --- | --- | --- | --- | --- |
| holes | 300 | 13.5 | 22.7 | over 30 | 20.5 | 10.8 |
| holes | 600 | 25.9 | over 30 | over 30 | over 30 | 11.2 |
| holes | 900 | over 30 | over 30 | over 30 | over 30 | 10.5 |
| electrons | 300 | 2.13 | 4.14 | over 30 | 4.16 | 4.98 |
| electrons | 600 | 3.36 | 7.75 | over 30 | 6.77 | 5.66 |
| electrons | 900 | 5.21 | 13.1 | over 30 | 10.6 | 6.27 |

### The undoped crystal

A band holds carriers as N = 2(m kT/2πħ²)^(3/2) levels at its edge would, with m the density-of-states mass above. Heat then excites nᵢ = √(N_c N_v) exp(−E_g/2kT) of each kind. The gap is 1.604 eV, as these bands have it, and is kept at its value for atoms at rest.

| T (K) | N_c (per cm³) | N_v (per cm³) | E_g/2kT | nᵢ (per cm³) | Fermi level above the valence top (eV) |
| --- | --- | --- | --- | --- | --- |
| 300 | 2.79×10²⁰ | 8.91×10²⁰ | 31.02 | 1.69×10⁷ | 0.817 |
| 600 | 9.55×10²⁰ | 2.65×10²¹ | 15.51 | 2.92×10¹⁴ | 0.828 |
| 900 | 2.05×10²¹ | 4.43×10²¹ | 10.34 | 9.74×10¹⁶ | 0.832 |

### Limits

A mass's error bar is its largest change when a tenth of the k-points is left out of the fit. That covers the sampling alone, and not the functional or the model. Spin–orbit coupling is left out of S44, though heavy elements make up much of a band edge in the run that relaxed the cell, so that side's mass is uncertain. Spin–orbit coupling is left out, though it's strong in the open f shell of Ce. So the moments are of spin alone, and wherever f states carry the current these values may be off by far more than their error bars. Any open shell's filling is the one in which the run settled, and wasn't compared with others. No Boltzmann mobility is given. Moments that heat has disordered would scatter the carriers and change their bands, which this calculation leaves out. Whether the crystal can be doped is a question for its defects.

Further known sources of error: the electrons' incomplete convergence.

## Thermoelectric transport in CeCr2AgO8 (S44)

The bands are VASP's, in r²SCAN, with a Hubbard U where the polymorph has one.

The values are those of state S44, which stands for the polymorph. The bands, and any rates of scattering, are those of the calculation of the carriers.

### From the bands alone

The Seebeck coefficient S is the mean entropy that a carrier takes with it, over its charge. It depends on how the time between collisions changes with energy, and not on its size, so with few carriers, all of one kind, the bands nearly settle it. Rigid bands are filled to each doping. Two simple models show how much it hangs on the scattering: one time for all carriers, and a rate in proportion to the density of states, as sound waves give. σ/τ is the conductivity for each second of that one time. A mean S is tr(σS)/tr σ, in which each direction counts by its conductivity, so off-diagonal terms can put it outside the three entries shown. The second model's rate can turn the sign of S, which is that model's doing and no prediction. Where heat excites about as many carriers as the doping gives, electrons and holes cancel in S, which then hangs on the gap and on the ratio of their times.

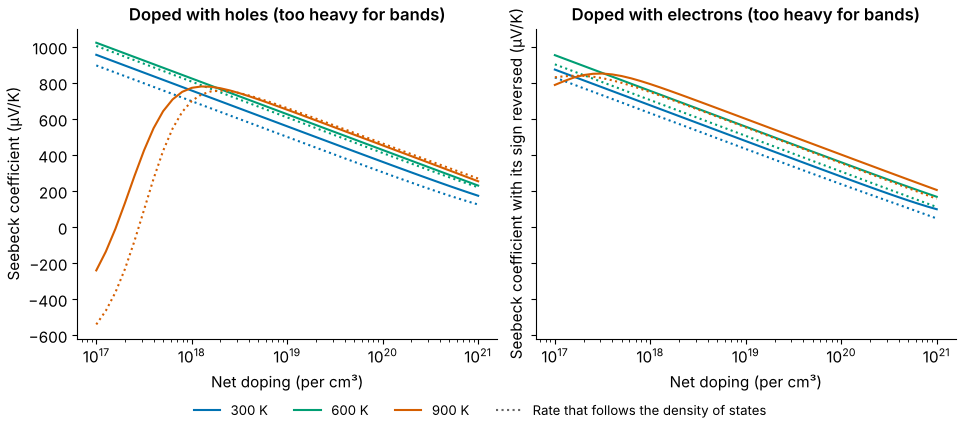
The Seebeck coefficient of CeCr2AgO8 (S44) from its bands alone, for grains side by side. Solid lines give every carrier the same time between collisions, and dotted ones a rate of scattering in proportion to the density of states. Where the carriers are too heavy for bands, the values are only formal.

With holes, which are too heavy for band transport, so that these are formal values, BoltzTraP2's sums give the following, with S in μV/K:

| T (K) | Net doping per cm³ | Fermi level into the band (eV) | S xx | S yy | S zz | Mean S | Mean S in the second model | σ/τ (S/(m s)) |
| --- | --- | --- | --- | --- | --- | --- | --- | --- |
| 300 | 10¹⁷ | −0.235 | +951 | +936 | +994 | +956 | +897 | 1.38×10¹⁴ |
| 300 | 3×10¹⁷ | −0.207 | +857 | +842 | +900 | +862 | +803 | 4.13×10¹⁴ |
| 300 | 10¹⁸ | −0.176 | +753 | +738 | +796 | +758 | +699 | 1.38×10¹⁵ |
| 300 | 3×10¹⁸ | −0.147 | +658 | +643 | +701 | +663 | +604 | 4.13×10¹⁵ |
| 300 | 10¹⁹ | −0.116 | +554 | +539 | +598 | +560 | +501 | 1.37×10¹⁶ |
| 300 | 3×10¹⁹ | −0.087 | +460 | +445 | +503 | +465 | +407 | 4.11×10¹⁶ |
| 300 | 10²⁰ | −0.056 | +358 | +342 | +400 | +362 | +305 | 1.35×10¹⁷ |
| 300 | 3×10²⁰ | −0.026 | +266 | +248 | +308 | +270 | +215 | 3.90×10¹⁷ |
| 300 | 10²¹ | +0.011 | +175 | +149 | +210 | +174 | +126 | 1.16×10¹⁸ |
| 600 | 10¹⁷ | −0.527 | +1044 | +1005 | +1030 | +1023 | +1005 | 8.44×10¹³ |
| 600 | 3×10¹⁷ | −0.470 | +950 | +911 | +935 | +929 | +911 | 2.53×10¹⁴ |
| 600 | 10¹⁸ | −0.407 | +846 | +807 | +832 | +825 | +807 | 8.44×10¹⁴ |
| 600 | 3×10¹⁸ | −0.351 | +751 | +712 | +737 | +730 | +713 | 2.53×10¹⁵ |
| 600 | 10¹⁹ | −0.288 | +648 | +609 | +633 | +627 | +609 | 8.43×10¹⁵ |
| 600 | 3×10¹⁹ | −0.231 | +553 | +514 | +538 | +532 | +514 | 2.53×10¹⁶ |
| 600 | 10²⁰ | −0.169 | +450 | +410 | +434 | +428 | +411 | 8.37×10¹⁶ |
| 600 | 3×10²⁰ | −0.111 | +356 | +316 | +339 | +334 | +319 | 2.47×10¹⁷ |
| 600 | 10²¹ | −0.044 | +255 | +214 | +233 | +231 | +221 | 7.81×10¹⁷ |
| 900 | 10¹⁷ | −0.794 | −577 | −174 | +600 | −240 | −539 | 2.61×10¹⁴ |
| 900 | 3×10¹⁷ | −0.737 | +34 | +438 | +829 | +395 | +56 | 2.87×10¹⁴ |
| 900 | 10¹⁸ | −0.650 | +705 | +771 | +834 | +773 | +701 | 6.69×10¹⁴ |
| 900 | 3×10¹⁸ | −0.566 | +757 | +737 | +751 | +747 | +746 | 1.92×10¹⁵ |
| 900 | 10¹⁹ | −0.472 | +671 | +640 | +649 | +651 | +661 | 6.38×10¹⁵ |
| 900 | 3×10¹⁹ | −0.387 | +578 | +546 | +554 | +558 | +568 | 1.91×10¹⁶ |
| 900 | 10²⁰ | −0.293 | +475 | +442 | +450 | +454 | +464 | 6.34×10¹⁶ |
| 900 | 3×10²⁰ | −0.207 | +380 | +348 | +355 | +359 | +371 | 1.88×10¹⁷ |
| 900 | 10²¹ | −0.108 | +276 | +244 | +249 | +255 | +270 | 6.04×10¹⁷ |

With four different tenths of the k-points left out of the fit, the mean S at 300 K and 10¹⁹ holes per cm³ is +559.3, +557.9, +557.4 and +559.5.

With electrons, which are too heavy for band transport, so that these are formal values, BoltzTraP2's sums give the following, with S in μV/K:

| T (K) | Net doping per cm³ | Fermi level into the band (eV) | S xx | S yy | S zz | Mean S | Mean S in the second model | σ/τ (S/(m s)) |
| --- | --- | --- | --- | --- | --- | --- | --- | --- |
| 300 | 10¹⁷ | −0.205 | −880 | −860 | −976 | −874 | −830 | 6.78×10¹⁴ |
| 300 | 3×10¹⁷ | −0.177 | −786 | −765 | −881 | −780 | −736 | 2.03×10¹⁵ |
| 300 | 10¹⁸ | −0.146 | −682 | −662 | −778 | −676 | −632 | 6.77×10¹⁵ |
| 300 | 3×10¹⁸ | −0.117 | −587 | −567 | −683 | −581 | −537 | 2.03×10¹⁶ |
| 300 | 10¹⁹ | −0.086 | −484 | −463 | −580 | −478 | −434 | 6.76×10¹⁶ |
| 300 | 3×10¹⁹ | −0.057 | −389 | −369 | −487 | −383 | −340 | 2.02×10¹⁷ |
| 300 | 10²⁰ | −0.023 | −287 | −265 | −389 | −281 | −238 | 6.64×10¹⁷ |
| 300 | 3×10²⁰ | +0.011 | −197 | −171 | −306 | −189 | −148 | 1.91×10¹⁸ |
| 300 | 10²¹ | +0.062 | −109 | −70 | −225 | −100 | −48 | 5.32×10¹⁸ |
| 600 | 10¹⁷ | −0.474 | −961 | −930 | −1055 | −954 | −903 | 4.16×10¹⁴ |
| 600 | 3×10¹⁷ | −0.417 | −866 | −835 | −961 | −860 | −809 | 1.25×10¹⁵ |
| 600 | 10¹⁸ | −0.355 | −762 | −732 | −857 | −756 | −705 | 4.16×10¹⁵ |
| 600 | 3×10¹⁸ | −0.298 | −668 | −637 | −762 | −661 | −610 | 1.25×10¹⁶ |
| 600 | 10¹⁹ | −0.236 | −564 | −533 | −658 | −558 | −506 | 4.15×10¹⁶ |
| 600 | 3×10¹⁹ | −0.178 | −469 | −439 | −564 | −463 | −412 | 1.24×10¹⁷ |
| 600 | 10²⁰ | −0.115 | −366 | −335 | −460 | −360 | −308 | 4.08×10¹⁷ |
| 600 | 3×10²⁰ | −0.055 | −273 | −242 | −364 | −267 | −214 | 1.18×10¹⁸ |
| 600 | 10²¹ | +0.017 | −174 | −142 | −257 | −169 | −112 | 3.45×10¹⁸ |
| 900 | 10¹⁷ | −0.734 | −877 | −755 | −240 | −789 | −832 | 4.63×10¹⁴ |
| 900 | 3×10¹⁷ | −0.678 | −876 | −831 | −705 | −852 | −829 | 8.95×10¹⁴ |
| 900 | 10¹⁸ | −0.591 | −798 | −777 | −839 | −794 | −749 | 2.69×10¹⁵ |
| 900 | 3×10¹⁸ | −0.506 | −706 | −688 | −773 | −704 | −657 | 8.00×10¹⁵ |
| 900 | 10¹⁹ | −0.413 | −602 | −585 | −672 | −601 | −553 | 2.66×10¹⁶ |
| 900 | 3×10¹⁹ | −0.327 | −508 | −490 | −578 | −506 | −459 | 7.96×10¹⁶ |
| 900 | 10²⁰ | −0.233 | −404 | −387 | −474 | −403 | −355 | 2.63×10¹⁷ |
| 900 | 3×10²⁰ | −0.146 | −310 | −293 | −379 | −308 | −261 | 7.68×10¹⁷ |
| 900 | 10²¹ | −0.046 | −207 | −192 | −273 | −206 | −158 | 2.34×10¹⁸ |

With four different tenths of the k-points left out of the fit, the mean S at 300 K and 10¹⁹ electrons per cm³ is −477.0, −477.1, −477.2 and −477.0.

### Limits

The error bar on a Seebeck coefficient from the bands alone is its largest change when a tenth of the k-points is left out of the fit. That covers the sampling alone, and not the functional or the model. Spin–orbit coupling is left out of S44, though heavy elements make up much of a band edge in the run that relaxed the cell, so that side's mass is uncertain. U − J is 4.9 eV on Ce f, as fixed by matching HSE06's gap in this compound. The moments were started parallel, as in the lowest of the calculated orders, and the cell ended with 2.0 μB. That state is kept at every temperature. That parts the two spins' edges by 43 meV for holes and 18 meV for electrons. Once heat disorders the moments both spins would count alike, which can double a band's effective density of states and add up to (k/e) ln 2 to the size of its Seebeck coefficient. Spin–orbit coupling is left out, though it's strong in the open f shell of Ce. So the moments are of spin alone, and wherever f states carry the current these values may be off by far more than their error bars. Any open shell's filling is the one in which the run settled, and wasn't compared with others. No power factor is given. Moments that heat has disordered would scatter the carriers and change their bands, which this calculation leaves out. The holes are so heavy that they may hop, and the Seebeck coefficient of a band then doesn't apply. The electrons are so heavy that they may hop, and the Seebeck coefficient of a band then doesn't apply. The bands are taken as rigid, and as they are at 0 K. Whether the crystal can be doped so far, or survives these temperatures, isn't decided here.
